# Simulated properties of K12Mg4Zn3Sn5F36, polymorph S60

The nominal charges in K12Mg4Zn3Sn5F36 are K +1, Mg +2, Zn +2, Sn +2 and F -1. A structure search gave the polymorphs and their orderings their names. “The learned potential” is the interatomic potential of that search. These logs supplement a report on the compound, whose other calculations supply the inputs that aren't derived here.

S60, an ordered state, as relaxed in r²SCAN+rVV10 with no U, in fractional coordinates:
P1; a 7.960, b 7.999, c 15.232, α 89.2, β 74.9, γ 89.8
K 0.051 0.249 0.950
K 0.497 0.195 0.950
K 0.178 0.217 0.663
K 0.640 0.414 0.209
K 0.302 0.725 0.403
K 0.808 0.216 0.403
K 0.301 0.211 0.404
K 0.673 0.215 0.664
K 0.178 0.705 0.663
K 0.670 0.709 0.663
K 0.808 0.722 0.401
K 0.175 0.513 0.206
Mg 0.993 0.466 0.528
Mg 0.357 0.961 0.794
Mg 0.493 0.965 0.528
Mg 0.858 0.456 0.797
Zn 0.357 0.466 0.799
Zn 0.989 0.965 0.533
Zn 0.495 0.464 0.523
Sn 0.539 0.623 0.977
Sn 0.847 0.948 0.830
Sn 0.077 0.760 0.983
Sn 0.664 0.867 0.184
Sn 0.137 0.062 0.193
F 0.255 0.954 0.928
F 0.419 0.459 0.662
F 0.713 0.699 0.077
F 0.904 0.962 0.680
F 0.866 0.214 0.796
F 0.360 0.716 0.794
F 0.345 0.208 0.806
F 0.858 0.696 0.786
F 0.124 0.959 0.779
F 0.595 0.975 0.801
F 0.100 0.457 0.806
F 0.613 0.452 0.791
F 0.058 0.478 0.394
F 0.328 0.471 0.936
F 0.943 0.246 0.228
F 0.233 0.728 0.072
F 0.755 0.444 0.932
F 0.558 0.965 0.394
F 0.211 0.200 0.076
F 0.461 0.698 0.235
F 0.823 0.703 0.229
F 0.479 0.447 0.078
F 0.954 0.951 0.069
F 0.305 0.223 0.237
F 0.436 0.968 0.662
F 0.058 0.971 0.396
F 0.932 0.457 0.662
F 0.564 0.457 0.387
F 0.492 0.718 0.529
F 0.990 0.218 0.533
F 0.989 0.713 0.535
F 0.492 0.211 0.528
F 0.745 0.466 0.530
F 0.240 0.466 0.526
F 0.739 0.965 0.531
F 0.240 0.965 0.537
K has 6 to 12 F at 2.54–3.10 Å (uncounted ones from 3.10); Mg has 6 F at 1.93–2.01 Å; Zn has 6 F at 2.00–2.15 Å; Sn has 3 to 5 F at 2.03–2.39 Å.
By those neighbours, the K polyhedra share corners, edges and faces with one another and form a three-dimensional network; the Mg polyhedra share corners with one another and form isolated groups; the Zn polyhedra share corners with one another and form isolated groups; the Sn polyhedra share corners with one another and form isolated groups. All the bonds between cations and anions together form a three-dimensional network.

A calculation below may use another cell or other axes, or relax the structure again.

## Thermal expansion and heat capacity of polymorph S60

The phonons here are calculated in the learned interatomic potential that was used for the structure search.

A harmonic crystal doesn't expand. A real one does because its frequencies change with strain, so that straining it can lower the phonons' free energy at the cost of some elastic energy. Two routes are taken. The first expands to first order about the static structure, which gives every direction. The second finds the least of the free energy over several volumes, which also gives the bulk modulus against temperature, but it keeps the static shape of the cell at each volume. Neither includes the change of frequency that the phonons' own amplitudes bring.

### Polymorph S60

The structure (P1, 60 atoms) was taken from DFT and relaxed again in the learned potential, since phonons need a structure at rest in the forces that are used. Its volume went from 15.606 to 15.783 Å³ per atom, a change of 1.1%, and the furthest that an atom moved within the cell was 0.102 Å. The conventional cell is then a = 7.964, b = 8.013 and c = 15.354 Å, with α = 89.1°, β = 75.1° and γ = 89.7°.

The force constants come from moving each of the 60 atoms of the primitive cell by ±0.02 Å along three axes, in a supercell of 2700 atoms whose shortest repeat is 37.2 Å. On a mesh of 8×8×4 wave vectors, which avoids Γ, the frequencies reach 17.27 THz and average 6.77 THz. The lowest is 0.23 THz, so none is imaginary.

The mesh's modes are spread as follows, per atom of the crystal. Each mode is divided among the elements by their shares of its kinetic energy.

| Frequency (THz) | All | F | Mg | K | Zn | Sn |
| --- | --- | --- | --- | --- | --- | --- |
| 0.00 to 0.58 | 0.0038 | 0.0012 | 0.0002 | 0.0008 | 0.0003 | 0.0013 |
| 0.58 to 1.15 | 0.0563 | 0.0147 | 0.0006 | 0.0081 | 0.0012 | 0.0317 |
| 1.15 to 1.73 | 0.1009 | 0.0289 | 0.0011 | 0.0181 | 0.0021 | 0.0508 |
| 1.73 to 2.30 | 0.1227 | 0.0459 | 0.0018 | 0.0316 | 0.0053 | 0.0380 |
| 2.30 to 2.88 | 0.1680 | 0.0653 | 0.0024 | 0.0620 | 0.0101 | 0.0282 |
| 2.88 to 3.46 | 0.2043 | 0.0897 | 0.0032 | 0.0846 | 0.0082 | 0.0186 |
| 3.46 to 4.03 | 0.2281 | 0.0937 | 0.0038 | 0.1064 | 0.0117 | 0.0125 |
| 4.03 to 4.61 | 0.2410 | 0.0988 | 0.0036 | 0.1180 | 0.0122 | 0.0084 |
| 4.61 to 5.18 | 0.2233 | 0.1144 | 0.0029 | 0.0854 | 0.0119 | 0.0087 |
| 5.18 to 5.76 | 0.1667 | 0.1046 | 0.0031 | 0.0401 | 0.0142 | 0.0047 |
| 5.76 to 6.33 | 0.1822 | 0.1359 | 0.0037 | 0.0200 | 0.0173 | 0.0053 |
| 6.33 to 6.91 | 0.1419 | 0.1105 | 0.0029 | 0.0083 | 0.0170 | 0.0032 |
| 6.91 to 7.49 | 0.1086 | 0.0883 | 0.0052 | 0.0045 | 0.0070 | 0.0036 |
| 7.49 to 8.06 | 0.1056 | 0.0902 | 0.0051 | 0.0030 | 0.0038 | 0.0035 |
| 8.06 to 8.64 | 0.1095 | 0.0948 | 0.0060 | 0.0024 | 0.0027 | 0.0037 |
| 8.64 to 9.21 | 0.0600 | 0.0522 | 0.0038 | 0.0011 | 0.0019 | 0.0009 |
| 9.21 to 9.79 | 0.0585 | 0.0492 | 0.0057 | 0.0008 | 0.0017 | 0.0010 |
| 9.79 to 10.37 | 0.0743 | 0.0543 | 0.0138 | 0.0008 | 0.0041 | 0.0013 |
| 10.37 to 10.94 | 0.0730 | 0.0482 | 0.0175 | 0.0009 | 0.0047 | 0.0016 |
| 10.94 to 11.52 | 0.0811 | 0.0530 | 0.0200 | 0.0009 | 0.0042 | 0.0031 |
| 11.52 to 12.09 | 0.0790 | 0.0601 | 0.0111 | 0.0004 | 0.0032 | 0.0041 |
| 12.09 to 12.67 | 0.0707 | 0.0535 | 0.0113 | 0.0003 | 0.0011 | 0.0044 |
| 12.67 to 13.25 | 0.0445 | 0.0302 | 0.0121 | 0.0002 | 0.0007 | 0.0014 |
| 13.25 to 13.82 | 0.0626 | 0.0421 | 0.0182 | 0.0002 | 0.0008 | 0.0015 |
| 13.82 to 14.40 | 0.0432 | 0.0322 | 0.0082 | 0.0001 | 0.0004 | 0.0023 |
| 14.40 to 14.97 | 0.0482 | 0.0403 | 0.0028 | 0.0002 | 0.0004 | 0.0046 |
| 14.97 to 15.55 | 0.0509 | 0.0383 | 0.0105 | 0.0003 | 0.0010 | 0.0008 |
| 15.55 to 16.12 | 0.0488 | 0.0388 | 0.0088 | 0.0003 | 0.0004 | 0.0005 |
| 16.12 to 16.70 | 0.0294 | 0.0228 | 0.0059 | 0.0002 | 0.0002 | 0.0003 |
| 16.70 to 17.28 | 0.0128 | 0.0077 | 0.0047 | 0.0001 | 0.0000 | 0.0002 |

#### Heat capacity and entropy

With x = hν/kT, a mode adds k·x²eˣ/(eˣ − 1)² to the heat capacity, k[x/(eˣ − 1) − ln(1 − e⁻ˣ)] to the entropy, and hν/2 + kT ln(1 − e⁻ˣ) to the free energy. These are averaged over the mesh, and given per atom. The mean square frequency is 62.05 THz², which corresponds to a Debye temperature of (h/k)·√(5⟨ν²⟩/3) = 488 K.

| T (K) | Free energy (meV) | Energy (meV) | Entropy (k) | Cv (k) | Cv (J/(g K)) |
| --- | --- | --- | --- | --- | --- |
| 0 | 42.02 | 42.02 | 0.0000 | 0.0000 | 0.0000 |
| 30 | 41.92 | 42.26 | 0.1326 | 0.2936 | 0.0718 |
| 40 | 41.76 | 42.60 | 0.2439 | 0.4930 | 0.1206 |
| 50 | 41.49 | 43.11 | 0.3762 | 0.7004 | 0.1713 |
| 75 | 40.28 | 45.15 | 0.7523 | 1.1706 | 0.2863 |
| 100 | 38.24 | 48.09 | 1.1422 | 1.5422 | 0.3771 |
| 125 | 35.37 | 51.73 | 1.5185 | 1.8292 | 0.4473 |
| 150 | 31.72 | 55.92 | 1.8725 | 2.0507 | 0.5015 |
| 200 | 22.24 | 65.47 | 2.5078 | 2.3552 | 0.5759 |
| 250 | 10.23 | 76.05 | 3.0551 | 2.5422 | 0.6217 |
| 300 | −3.98 | 87.28 | 3.5299 | 2.6617 | 0.6509 |
| 350 | −20.10 | 98.93 | 3.9466 | 2.7414 | 0.6704 |
| 400 | −37.92 | 110.87 | 4.3165 | 2.7967 | 0.6839 |
| 450 | −57.25 | 123.01 | 4.6483 | 2.8363 | 0.6936 |
| 500 | −77.93 | 135.29 | 4.9487 | 2.8656 | 0.7007 |
| 600 | −122.91 | 160.17 | 5.4749 | 2.9049 | 0.7104 |
| 700 | −172.07 | 185.32 | 5.9247 | 2.9294 | 0.7163 |
| 800 | −224.85 | 210.63 | 6.3170 | 2.9455 | 0.7203 |
| 900 | −280.81 | 236.07 | 6.6646 | 2.9567 | 0.7230 |
| 1000 | −339.61 | 261.58 | 6.9766 | 2.9648 | 0.7250 |

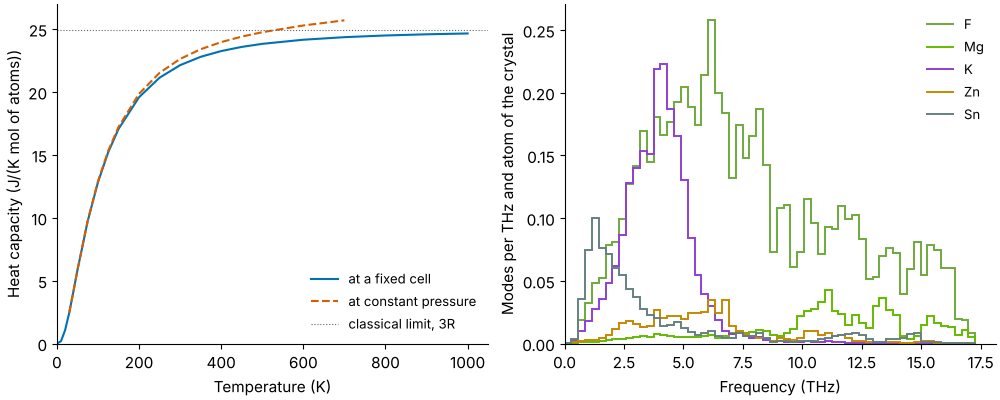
The lattice's heat capacity in S60 (left), and the density of the phonons from which it comes, divided among the elements by their shares of each mode's kinetic energy (right). The curve at constant pressure ends before the strain from warming passes 1.7% in the mean or 3% in one direction.

#### Stiffness

The cell was strained by ±0.6% in each of the six Voigt directions, with shears as engineering strains, and its atoms were relaxed each time. x, y and z are the Cartesian axes in which the conventional cell's unit vectors are a = (1.000, 0.000, 0.000), b = (0.004, 1.000, −0.001), c = (0.257, 0.016, 0.966). Stresses are in GPa, and positive in tension.

| Strain | xx | yy | zz | yz | xz | xy | Energy (meV/atom) | Largest shift (Å) |
| --- | --- | --- | --- | --- | --- | --- | --- | --- |
| +xx | 0.486 | 0.118 | 0.135 | −0.005 | 0.000 | 0.002 | 0.147 | 0.019 |
| −xx | −0.516 | −0.125 | −0.140 | 0.004 | 0.001 | −0.002 | 0.153 | 0.020 |
| +yy | 0.118 | 0.460 | 0.100 | −0.004 | 0.002 | 0.012 | 0.139 | 0.016 |
| −yy | −0.124 | −0.486 | −0.104 | 0.003 | −0.002 | −0.012 | 0.145 | 0.016 |
| +zz | 0.133 | 0.100 | 0.272 | 0.001 | 0.010 | 0.003 | 0.083 | 0.036 |
| −zz | −0.142 | −0.106 | −0.286 | 0.001 | −0.009 | −0.003 | 0.086 | 0.037 |
| +yz | −0.004 | −0.004 | 0.000 | 0.046 | −0.002 | 0.001 | 0.015 | 0.029 |
| −yz | 0.003 | 0.004 | 0.000 | −0.042 | 0.004 | 0.000 | 0.015 | 0.031 |
| +xz | −0.001 | 0.001 | 0.007 | −0.004 | 0.109 | 0.002 | 0.034 | 0.018 |
| −xz | −0.001 | −0.003 | −0.011 | 0.003 | −0.109 | −0.002 | 0.034 | 0.017 |
| +xy | −0.001 | 0.010 | 0.002 | 0.000 | 0.002 | 0.150 | 0.044 | 0.009 |
| −xy | −0.004 | −0.012 | −0.002 | 0.000 | −0.002 | −0.150 | 0.046 | 0.009 |

Each column of the stiffness is the difference between two such stresses over 0.012. So C₁₁ = (0.486 − (−0.516))/0.012 = 83.5 GPa. Making the matrix symmetric and giving it the relaxed structure's symmetry changes no entry by more than 0.1 GPa.

| C (GPa) | xx | yy | zz | yz | xz | xy |
| --- | --- | --- | --- | --- | --- | --- |
| xx | 83.5 | 20.2 | 23.0 | −0.7 | 0.0 | 0.3 |
| yy | 20.2 | 78.9 | 17.1 | −0.6 | 0.3 | 1.9 |
| zz | 23.0 | 17.1 | 46.5 | 0.0 | 1.6 | 0.4 |
| yz | −0.7 | −0.6 | 0.0 | 7.4 | −0.6 | 0.1 |
| xz | 0.0 | 0.3 | 1.6 | −0.6 | 18.2 | 0.3 |
| xy | 0.3 | 1.9 | 0.4 | 0.1 | 0.3 | 25.0 |

Its least eigenvalue is 7.3 GPa, so it resists every strain. Its inverse is the compliance S, and one over the sum of S's upper left nine entries is the static bulk modulus under even pressure, 34.0 GPa.

#### Grüneisen parameters

The force constants were calculated again in each of the twelve strained cells. A mode with eigenvector e and angular frequency ω then has γᵢ = −⟨e|∂D/∂εᵢ|e⟩/(2ω²) = −∂ln ω/∂εᵢ, where D is the dynamical matrix, and its volume parameter is the mean of γ along x, y and z. The optical modes at Γ are these. Modes within 0.005 THz share their mean. No separate long-range electric term is added to the phonons, so the splitting of longitudinal from transverse optical modes is missing at Γ and rough near it.

| Mode | THz | Mostly | γ xx | γ yy | γ zz | γ volume |
| --- | --- | --- | --- | --- | --- | --- |
| 4 | 0.90 | Sn 46% | 0.67 | −1.58 | −0.23 | −0.38 |
| 5 | 1.04 | Sn 61% | 4.28 | 1.87 | −0.12 | 2.01 |
| 6 | 1.20 | Sn 55% | 2.33 | 0.22 | 3.51 | 2.02 |
| 7 | 1.29 | Sn 57% | 0.94 | 0.79 | 1.61 | 1.11 |
| 8 | 1.32 | Sn 55% | 1.47 | 1.15 | −0.34 | 0.76 |
| 9 | 1.48 | Sn 47% | 3.29 | 1.21 | −0.74 | 1.25 |
| 10 | 1.50 | F 50% | −0.95 | −3.40 | 4.01 | −0.11 |
| 11 | 1.69 | F 37% | 1.23 | −0.53 | 3.10 | 1.27 |
| 12 | 1.72 | F 41% | 1.57 | 0.45 | 1.25 | 1.09 |
| 13 | 1.79 | Sn 49% | 1.41 | 1.02 | 1.28 | 1.24 |
| 14 | 1.94 | F 40% | 1.24 | 0.37 | 0.75 | 0.79 |
| 15 | 1.98 | F 38% | 2.16 | 0.00 | 2.17 | 1.44 |
| 16 | 2.06 | F 46% | −0.28 | 0.70 | 0.34 | 0.25 |
| 17 | 2.16 | F 36% | 2.71 | 1.16 | 1.06 | 1.65 |
| 18 | 2.18 | F 42% | 1.43 | −0.37 | 0.87 | 0.65 |
| 19 | 2.24 | Sn 33% | 1.52 | 0.69 | 0.87 | 1.02 |
| 20 | 2.32 | Sn 37% | 1.28 | 0.74 | 0.70 | 0.91 |
| 21 | 2.46 | F 52% | 2.57 | 1.41 | 2.50 | 2.16 |
| 22 | 2.52 | F 43% | 2.07 | 1.15 | 1.39 | 1.53 |
| 23 | 2.59 | F 40% | 1.34 | 0.43 | 1.04 | 0.94 |
| 24 | 2.63 | F 37% | 0.41 | 1.26 | 1.87 | 1.18 |
| 25 | 2.66 | K 47% | 1.92 | 1.17 | 2.08 | 1.72 |
| 26 | 2.77 | F 47% | 0.92 | 1.19 | 2.37 | 1.49 |
| 27 | 2.80 | K 46% | 1.36 | 1.96 | 1.39 | 1.57 |
| 28 | 2.86 | K 32% | 1.24 | 1.02 | 1.73 | 1.33 |
| 29 | 2.92 | K 46% | 1.40 | 0.80 | 1.57 | 1.26 |
| 30 | 2.95 | K 50% | 2.18 | 2.12 | 1.32 | 1.87 |
| 31 | 3.02 | K 51% | 1.28 | 1.52 | 1.88 | 1.56 |
| 32 | 3.04 | F 40% | 1.75 | 1.71 | 0.87 | 1.45 |
| 33 | 3.08 | F 91% | −1.71 | −1.95 | 3.25 | −0.13 |
| 34 | 3.10 | F 46% | 2.03 | 1.39 | 2.08 | 1.83 |
| 35 | 3.16 | K 57% | 0.60 | 1.10 | 1.35 | 1.01 |
| 36 | 3.22 | F 51% | 1.24 | 1.23 | 1.42 | 1.30 |
| 37 | 3.27 | F 52% | 1.11 | 1.57 | 1.67 | 1.45 |
| 38 | 3.32 | K 44% | 0.98 | 1.56 | 1.72 | 1.42 |
| 39 | 3.37 | K 46% | 0.80 | 1.31 | 2.33 | 1.48 |
| 40 | 3.41 | K 52% | 1.31 | 1.55 | 2.29 | 1.71 |
| 41 | 3.45 | F 42% | 0.89 | 1.26 | 1.52 | 1.22 |
| 42 | 3.49 | F 44% | 1.27 | 1.54 | 1.47 | 1.43 |
| 43 | 3.55 | K 49% | 1.47 | 1.44 | 1.28 | 1.39 |
| 44 | 3.61 | K 57% | 1.30 | 1.26 | 1.45 | 1.33 |
| 45 | 3.66 | K 53% | 1.44 | 1.71 | 1.61 | 1.58 |
| 46 | 3.70 | F 39% | 1.39 | 1.61 | 1.40 | 1.47 |
| 47 | 3.74 | K 53% | 2.01 | 1.15 | 0.47 | 1.21 |
| 48 | 3.78 | K 50% | 1.33 | 1.22 | 1.17 | 1.24 |
| 49 | 3.82 | K 65% | 1.77 | 1.85 | 0.68 | 1.43 |
| 50 | 3.84 | K 48% | 1.72 | 1.90 | 1.13 | 1.59 |
| 51 | 3.88 | K 59% | 1.14 | 1.12 | 0.89 | 1.05 |
| 52 | 3.90 | K 51% | 1.79 | 1.56 | 1.39 | 1.58 |
| 53 | 3.95 | F 51% | 1.48 | 1.48 | 0.80 | 1.25 |
| 54 | 3.99 | K 56% | 1.87 | 1.55 | 1.12 | 1.51 |
| 55 | 4.03 | K 66% | 1.60 | 1.73 | 1.36 | 1.57 |
| 56 | 4.07 | K 55% | 1.58 | 1.21 | 0.89 | 1.22 |
| 57 | 4.17 | K 68% | 1.16 | 1.35 | 1.25 | 1.25 |
| 58 | 4.18 | K 55% | 1.52 | 1.01 | 0.84 | 1.12 |
| 59 | 4.22 | K 67% | 1.64 | 1.31 | 1.23 | 1.39 |
| 60 | 4.26 | K 68% | 1.64 | 1.33 | 0.84 | 1.27 |
| 61 | 4.32 | K 55% | 0.90 | 1.25 | 1.15 | 1.10 |
| 62 | 4.36 | K 65% | 1.60 | 1.30 | 0.86 | 1.26 |
| 63 | 4.40 | K 56% | 1.58 | 1.46 | 1.65 | 1.56 |
| 64 | 4.45 | K 57% | 1.25 | 0.94 | 1.28 | 1.16 |
| 65 | 4.50 | K 46% | 0.80 | 1.14 | 1.01 | 0.98 |
| 66 | 4.57 | F 49% | 1.55 | 0.81 | 0.96 | 1.11 |
| 67 | 4.59 | F 49% | 0.99 | 0.94 | 0.87 | 0.93 |
| 68 | 4.62 | K 46% | 1.46 | 1.09 | 0.93 | 1.16 |
| 69 | 4.65 | K 47% | 1.65 | 1.25 | 0.57 | 1.16 |
| 70 | 4.71 | F 44% | 1.21 | 0.92 | 1.38 | 1.17 |
| 71 | 4.77 | F 44% | 1.07 | 0.52 | 1.17 | 0.92 |
| 72 | 4.80 | F 52% | 0.82 | 1.25 | 1.36 | 1.14 |
| 73 | 4.86 | F 53% | 1.22 | 0.66 | 0.85 | 0.91 |
| 74 | 4.94 | F 49% | 1.33 | 1.26 | 1.40 | 1.33 |
| 75 | 5.00 | F 49% | 0.84 | 0.99 | 0.99 | 0.94 |
| 76 | 5.02 | F 58% | 0.98 | 1.62 | 1.98 | 1.52 |
| 77 | 5.07 | F 46% | 1.21 | 1.46 | 1.09 | 1.25 |
| 78 | 5.10 | F 68% | 1.44 | 0.87 | 0.95 | 1.09 |
| 79 | 5.15 | F 67% | 1.80 | 0.80 | 0.64 | 1.08 |
| 80 | 5.22 | F 62% | 1.69 | 0.71 | 1.45 | 1.28 |
| 81 | 5.24 | F 69% | 1.64 | 0.92 | 1.13 | 1.23 |
| 82 | 5.33 | F 50% | 0.95 | 0.97 | 1.29 | 1.07 |
| 83 | 5.35 | F 65% | 1.18 | 0.60 | 1.04 | 0.94 |
| 84 | 5.38 | F 60% | 1.40 | 1.12 | 1.34 | 1.29 |
| 85 | 5.41 | F 58% | 1.13 | 0.57 | 0.99 | 0.89 |
| 86 | 5.48 | F 75% | 1.11 | 1.60 | 0.85 | 1.19 |
| 87 | 5.59 | F 67% | 1.17 | 1.10 | 0.34 | 0.87 |
| 88 | 5.62 | F 68% | 1.40 | 1.07 | 0.59 | 1.02 |
| 89 | 5.69 | F 56% | 1.19 | 0.87 | 0.57 | 0.88 |
| 90 | 5.75 | F 74% | 0.93 | 1.02 | 0.75 | 0.90 |
| 91 | 5.82 | F 68% | 1.05 | 1.31 | 1.42 | 1.26 |
| 92 | 5.88 | F 80% | 1.27 | 0.94 | 1.10 | 1.10 |
| 93 | 5.94 | F 74% | 1.73 | 0.70 | 0.48 | 0.97 |
| 94 | 6.00 | F 77% | 0.72 | 0.29 | 0.86 | 0.62 |
| 95 | 6.03 | F 74% | 0.65 | 1.05 | 0.64 | 0.78 |
| 96 | 6.03 | F 83% | 0.65 | 1.05 | 0.64 | 0.78 |
| 97 | 6.06 | F 81% | 0.21 | 0.63 | 1.03 | 0.62 |
| 98 | 6.12 | F 87% | 0.63 | 0.70 | 0.67 | 0.67 |
| 99 | 6.16 | F 79% | 0.71 | 0.70 | 0.53 | 0.65 |
| 100 | 6.17 | F 90% | 1.20 | 0.71 | 0.28 | 0.73 |
| 101 | 6.22 | F 80% | 1.13 | 0.57 | 1.18 | 0.96 |
| 102 | 6.26 | F 77% | 0.67 | 0.60 | 0.67 | 0.65 |
| 103 | 6.33 | F 85% | 0.51 | 0.54 | 0.73 | 0.60 |
| 104 | 6.39 | F 79% | 1.00 | 0.78 | 0.67 | 0.81 |
| 105 | 6.40 | F 87% | 1.00 | 0.78 | 0.67 | 0.81 |
| 106 | 6.46 | F 84% | 0.72 | 0.52 | 1.02 | 0.76 |
| 107 | 6.52 | F 92% | 1.18 | 0.73 | 0.85 | 0.92 |
| 108 | 6.53 | F 78% | 0.43 | 1.95 | 0.31 | 0.90 |
| 109 | 6.58 | F 88% | 1.37 | 0.59 | 0.58 | 0.85 |
| 110 | 6.62 | F 80% | 0.99 | 0.88 | 0.29 | 0.72 |
| 111 | 6.64 | F 69% | 0.56 | 1.29 | 0.49 | 0.78 |
| 112 | 6.81 | F 79% | 1.06 | 0.51 | 0.53 | 0.70 |
| 113 | 6.90 | F 75% | 1.54 | 0.13 | 0.29 | 0.65 |
| 114 | 6.94 | F 79% | 0.78 | 0.86 | 0.21 | 0.62 |
| 115 | 7.12 | F 68% | 0.19 | 0.16 | 0.75 | 0.37 |
| 116 | 7.21 | F 88% | 0.85 | 0.98 | 1.34 | 1.05 |
| 117 | 7.34 | F 78% | 0.92 | 0.63 | 0.80 | 0.79 |
| 118 | 7.43 | F 83% | 0.54 | 0.96 | 1.22 | 0.91 |
| 119 | 7.53 | F 83% | 0.92 | 0.82 | 1.15 | 0.97 |
| 120 | 7.60 | F 88% | 0.64 | 1.34 | 0.60 | 0.86 |
| 121 | 7.66 | F 87% | 1.33 | 0.55 | 0.43 | 0.77 |
| 122 | 7.94 | F 82% | 0.48 | 0.40 | 0.14 | 0.34 |
| 123 | 7.95 | F 87% | 0.52 | 0.78 | 1.76 | 1.02 |
| 124 | 8.10 | F 91% | 0.90 | 0.68 | 0.30 | 0.62 |
| 125 | 8.18 | F 93% | 0.65 | 0.52 | 0.40 | 0.52 |
| 126 | 8.26 | F 89% | 0.55 | 0.54 | 0.64 | 0.58 |
| 127 | 8.31 | F 87% | 0.64 | 0.64 | 0.83 | 0.70 |
| 128 | 8.35 | F 90% | 0.68 | 0.48 | 0.15 | 0.44 |
| 129 | 8.50 | F 91% | 0.40 | 1.05 | 0.24 | 0.56 |
| 130 | 8.61 | F 92% | 0.47 | 0.02 | 0.53 | 0.34 |
| 131 | 8.77 | F 99% | 0.80 | 0.73 | 0.37 | 0.63 |
| 132 | 8.86 | F 84% | −0.23 | −0.50 | 0.65 | −0.03 |
| 133 | 8.99 | F 91% | 0.34 | 0.36 | 0.61 | 0.44 |
| 134 | 9.18 | F 92% | 0.61 | −0.15 | 0.57 | 0.34 |
| 135 | 9.34 | F 95% | 0.67 | 0.45 | 1.67 | 0.93 |
| 136 | 9.48 | F 85% | 0.16 | 0.04 | 1.00 | 0.40 |
| 137 | 9.84 | F 88% | 1.40 | 1.67 | 1.49 | 1.52 |
| 138 | 9.98 | F 66% | 0.17 | 1.33 | 0.21 | 0.57 |
| 139 | 10.01 | F 81% | −0.05 | −0.06 | 1.10 | 0.33 |
| 140 | 10.09 | F 94% | 3.03 | 3.73 | 0.51 | 2.42 |
| 141 | 10.18 | F 64% | 0.01 | 0.67 | 0.39 | 0.36 |
| 142 | 10.47 | F 46% | 1.60 | 0.47 | 0.47 | 0.85 |
| 143 | 10.58 | F 57% | 0.98 | 0.44 | 0.57 | 0.66 |
| 144 | 10.61 | F 67% | 0.94 | 2.30 | 0.65 | 1.30 |
| 145 | 10.90 | Mg 47% | 0.18 | 2.65 | 0.18 | 1.00 |
| 146 | 10.94 | F 71% | 0.38 | −0.09 | 1.23 | 0.51 |
| 147 | 11.05 | F 46% | 1.76 | 0.03 | 0.33 | 0.71 |
| 148 | 11.12 | F 44% | 2.62 | −0.02 | 0.05 | 0.88 |
| 149 | 11.24 | F 62% | 0.12 | 1.06 | −0.02 | 0.38 |
| 150 | 11.31 | F 84% | 0.08 | 0.15 | −0.40 | −0.06 |
| 151 | 11.46 | F 79% | 0.14 | 0.36 | −0.17 | 0.11 |
| 152 | 11.71 | F 83% | 0.07 | −0.14 | 1.50 | 0.48 |
| 153 | 11.78 | F 76% | 0.44 | 0.19 | −0.59 | 0.01 |
| 154 | 11.91 | F 66% | 0.11 | 1.47 | −0.10 | 0.49 |
| 155 | 12.00 | F 55% | 1.75 | 0.13 | 0.11 | 0.67 |
| 156 | 12.20 | F 61% | 0.43 | 0.64 | 0.87 | 0.64 |
| 157 | 12.35 | F 78% | 0.20 | 0.55 | 0.79 | 0.51 |
| 158 | 12.47 | F 87% | −0.05 | −0.13 | −0.32 | −0.17 |
| 159 | 12.67 | F 85% | −0.25 | 0.10 | 0.02 | −0.04 |
| 160 | 13.29 | F 60% | −0.41 | 0.60 | 0.86 | 0.35 |
| 161 | 13.47 | F 75% | 0.96 | 4.02 | 0.55 | 1.84 |
| 162 | 13.49 | F 72% | 0.08 | 3.04 | 0.31 | 1.15 |
| 163 | 13.50 | F 69% | 0.62 | 3.47 | 0.45 | 1.52 |
| 164 | 13.79 | F 69% | 2.08 | 1.47 | 0.56 | 1.37 |
| 165 | 13.89 | F 65% | 1.14 | 5.21 | 0.28 | 2.21 |
| 166 | 13.93 | F 69% | 4.38 | 0.48 | 0.32 | 1.73 |
| 167 | 13.94 | F 66% | 3.83 | 0.58 | 0.66 | 1.69 |
| 168 | 14.22 | F 81% | 0.56 | 0.54 | 0.50 | 0.53 |
| 169 | 14.41 | F 71% | 4.25 | 0.26 | 0.25 | 1.59 |
| 170 | 14.47 | F 78% | 1.72 | 0.76 | 0.25 | 0.91 |
| 171 | 14.56 | F 87% | 0.60 | 1.76 | 0.46 | 0.94 |
| 172 | 14.71 | F 85% | 2.40 | 0.29 | 0.31 | 1.00 |
| 173 | 14.82 | F 85% | 0.63 | 0.07 | 0.37 | 0.36 |
| 174 | 15.01 | F 62% | −0.14 | 4.07 | −0.15 | 1.26 |
| 175 | 15.04 | F 81% | 0.91 | 2.06 | 0.13 | 1.03 |
| 176 | 15.26 | F 51% | 4.17 | −0.46 | −0.22 | 1.16 |
| 177 | 15.40 | F 82% | 0.14 | 0.69 | 0.66 | 0.50 |
| 178 | 15.63 | F 93% | 1.81 | 1.11 | 0.27 | 1.06 |
| 179 | 15.77 | F 86% | 0.39 | 0.79 | 0.76 | 0.65 |
| 180 | 16.25 | F 89% | 0.82 | 0.49 | 0.66 | 0.66 |

Over the whole mesh, with the branches numbered by frequency at each wave vector:

| Branch | Range (THz) | Mean γ | Its standard deviation | Heat capacity at 300 K (k) | Mostly |
| --- | --- | --- | --- | --- | --- |
| 1 | 0.23 to 0.87 | 1.45 | 0.76 | 0.999 | Sn 52% |
| 2 | 0.31 to 1.08 | 1.89 | 0.65 | 0.998 | Sn 55% |
| 3 | 0.50 to 1.12 | 1.86 | 0.41 | 0.998 | Sn 60% |
| 4 | 0.89 to 1.29 | 1.60 | 0.48 | 0.997 | Sn 56% |
| 5 | 0.98 to 1.34 | 1.66 | 0.53 | 0.997 | Sn 57% |
| 6 | 1.19 to 1.45 | 1.42 | 0.45 | 0.996 | Sn 56% |
| 7 | 1.25 to 1.58 | 1.31 | 0.32 | 0.996 | Sn 50% |
| 8 | 1.33 to 1.71 | 1.40 | 0.31 | 0.995 | Sn 45% |
| 9 | 1.43 to 1.80 | 1.38 | 0.31 | 0.994 | Sn 46% |
| 10 | 1.53 to 1.84 | 1.23 | 0.36 | 0.994 | Sn 42% |
| 11 | 1.64 to 1.89 | 1.28 | 0.33 | 0.993 | F 37% |
| 12 | 1.72 to 1.99 | 1.25 | 0.25 | 0.993 | F 39% |
| 13 | 1.76 to 2.09 | 1.20 | 0.30 | 0.992 | F 39% |
| 14 | 1.82 to 2.16 | 1.27 | 0.32 | 0.991 | F 38% |
| 15 | 1.98 to 2.22 | 1.29 | 0.28 | 0.991 | F 37% |
| 16 | 2.04 to 2.32 | 1.30 | 0.31 | 0.990 | F 36% |
| 17 | 2.09 to 2.39 | 1.17 | 0.39 | 0.989 | F 38% |
| 18 | 2.19 to 2.45 | 1.20 | 0.28 | 0.988 | F 36% |
| 19 | 2.24 to 2.50 | 1.20 | 0.33 | 0.988 | F 38% |
| 20 | 2.34 to 2.56 | 1.24 | 0.24 | 0.987 | F 38% |
| 21 | 2.45 to 2.62 | 1.26 | 0.24 | 0.986 | F 40% |
| 22 | 2.50 to 2.67 | 1.31 | 0.26 | 0.986 | F 40% |
| 23 | 2.56 to 2.72 | 1.26 | 0.20 | 0.985 | F 39% |
| 24 | 2.59 to 2.77 | 1.22 | 0.24 | 0.985 | K 40% |
| 25 | 2.66 to 2.80 | 1.36 | 0.15 | 0.984 | K 41% |
| 26 | 2.72 to 2.86 | 1.45 | 0.21 | 0.983 | F 39% |
| 27 | 2.78 to 2.91 | 1.52 | 0.23 | 0.983 | K 41% |
| 28 | 2.82 to 2.97 | 1.42 | 0.20 | 0.982 | F 41% |
| 29 | 2.89 to 3.02 | 1.43 | 0.20 | 0.982 | K 41% |
| 30 | 2.93 to 3.08 | 1.40 | 0.20 | 0.981 | F 42% |
| 31 | 2.98 to 3.11 | 1.34 | 0.20 | 0.980 | F 42% |
| 32 | 3.04 to 3.17 | 1.38 | 0.17 | 0.980 | K 43% |
| 33 | 3.09 to 3.22 | 1.35 | 0.22 | 0.979 | F 44% |
| 34 | 3.11 to 3.24 | 1.36 | 0.25 | 0.979 | F 45% |
| 35 | 3.15 to 3.28 | 1.31 | 0.18 | 0.978 | F 45% |
| 36 | 3.19 to 3.33 | 1.26 | 0.22 | 0.977 | F 48% |
| 37 | 3.23 to 3.37 | 1.30 | 0.26 | 0.977 | F 47% |
| 38 | 3.30 to 3.42 | 1.35 | 0.17 | 0.976 | F 46% |
| 39 | 3.35 to 3.47 | 1.33 | 0.17 | 0.976 | F 44% |
| 40 | 3.39 to 3.52 | 1.28 | 0.17 | 0.975 | F 44% |
| 41 | 3.45 to 3.61 | 1.39 | 0.16 | 0.974 | K 44% |
| 42 | 3.49 to 3.66 | 1.44 | 0.16 | 0.973 | K 45% |
| 43 | 3.56 to 3.70 | 1.39 | 0.17 | 0.973 | F 44% |
| 44 | 3.60 to 3.73 | 1.32 | 0.15 | 0.972 | K 44% |
| 45 | 3.63 to 3.76 | 1.31 | 0.14 | 0.971 | K 47% |
| 46 | 3.70 to 3.81 | 1.36 | 0.10 | 0.970 | K 46% |
| 47 | 3.75 to 3.85 | 1.33 | 0.12 | 0.970 | K 47% |
| 48 | 3.79 to 3.89 | 1.38 | 0.12 | 0.969 | K 46% |
| 49 | 3.82 to 3.92 | 1.40 | 0.13 | 0.969 | K 49% |
| 50 | 3.84 to 3.95 | 1.36 | 0.10 | 0.968 | K 48% |
| 51 | 3.87 to 4.00 | 1.34 | 0.11 | 0.968 | K 49% |
| 52 | 3.91 to 4.03 | 1.32 | 0.12 | 0.967 | K 49% |
| 53 | 3.96 to 4.07 | 1.28 | 0.10 | 0.966 | K 50% |
| 54 | 3.98 to 4.13 | 1.30 | 0.10 | 0.966 | K 49% |
| 55 | 4.02 to 4.16 | 1.28 | 0.10 | 0.965 | K 49% |
| 56 | 4.07 to 4.20 | 1.29 | 0.10 | 0.964 | K 53% |
| 57 | 4.12 to 4.23 | 1.26 | 0.10 | 0.964 | K 54% |
| 58 | 4.15 to 4.27 | 1.30 | 0.10 | 0.963 | K 53% |
| 59 | 4.18 to 4.32 | 1.30 | 0.11 | 0.962 | K 52% |
| 60 | 4.25 to 4.34 | 1.28 | 0.10 | 0.962 | K 53% |
| 61 | 4.27 to 4.38 | 1.25 | 0.11 | 0.961 | K 50% |
| 62 | 4.31 to 4.41 | 1.28 | 0.10 | 0.961 | K 52% |
| 63 | 4.34 to 4.44 | 1.25 | 0.12 | 0.960 | K 49% |
| 64 | 4.38 to 4.48 | 1.23 | 0.09 | 0.959 | K 48% |
| 65 | 4.42 to 4.53 | 1.19 | 0.14 | 0.958 | K 46% |
| 66 | 4.48 to 4.58 | 1.21 | 0.11 | 0.958 | F 45% |
| 67 | 4.51 to 4.63 | 1.22 | 0.13 | 0.957 | F 46% |
| 68 | 4.56 to 4.67 | 1.15 | 0.11 | 0.956 | F 48% |
| 69 | 4.60 to 4.70 | 1.18 | 0.12 | 0.955 | F 48% |
| 70 | 4.63 to 4.76 | 1.19 | 0.09 | 0.954 | F 47% |
| 71 | 4.66 to 4.80 | 1.15 | 0.11 | 0.954 | F 48% |
| 72 | 4.68 to 4.86 | 1.15 | 0.12 | 0.953 | F 49% |
| 73 | 4.71 to 4.90 | 1.13 | 0.13 | 0.952 | F 48% |
| 74 | 4.75 to 4.95 | 1.17 | 0.12 | 0.951 | F 48% |
| 75 | 4.80 to 4.99 | 1.19 | 0.14 | 0.950 | F 51% |
| 76 | 4.82 to 5.02 | 1.20 | 0.12 | 0.950 | F 50% |
| 77 | 4.86 to 5.09 | 1.18 | 0.14 | 0.949 | F 51% |
| 78 | 4.95 to 5.15 | 1.13 | 0.12 | 0.948 | F 56% |
| 79 | 4.97 to 5.18 | 1.14 | 0.13 | 0.947 | F 58% |
| 80 | 5.02 to 5.23 | 1.10 | 0.11 | 0.946 | F 59% |
| 81 | 5.05 to 5.28 | 1.11 | 0.11 | 0.945 | F 59% |
| 82 | 5.07 to 5.35 | 1.08 | 0.11 | 0.944 | F 60% |
| 83 | 5.12 to 5.38 | 1.14 | 0.12 | 0.943 | F 61% |
| 84 | 5.21 to 5.41 | 1.15 | 0.12 | 0.942 | F 60% |
| 85 | 5.26 to 5.50 | 1.09 | 0.14 | 0.941 | F 61% |
| 86 | 5.32 to 5.52 | 1.11 | 0.12 | 0.940 | F 62% |
| 87 | 5.38 to 5.61 | 1.11 | 0.14 | 0.938 | F 59% |
| 88 | 5.46 to 5.66 | 1.11 | 0.14 | 0.937 | F 62% |
| 89 | 5.54 to 5.75 | 1.12 | 0.16 | 0.935 | F 66% |
| 90 | 5.61 to 5.80 | 1.16 | 0.22 | 0.934 | F 67% |
| 91 | 5.64 to 5.84 | 1.04 | 0.14 | 0.933 | F 68% |
| 92 | 5.70 to 5.89 | 0.91 | 0.18 | 0.931 | F 71% |
| 93 | 5.77 to 5.96 | 0.88 | 0.14 | 0.930 | F 73% |
| 94 | 5.87 to 5.99 | 0.84 | 0.10 | 0.929 | F 74% |
| 95 | 5.92 to 6.07 | 0.86 | 0.12 | 0.927 | F 74% |
| 96 | 5.95 to 6.11 | 0.84 | 0.11 | 0.926 | F 74% |
| 97 | 6.01 to 6.15 | 0.80 | 0.11 | 0.925 | F 75% |
| 98 | 6.04 to 6.19 | 0.81 | 0.12 | 0.923 | F 75% |
| 99 | 6.14 to 6.24 | 0.79 | 0.11 | 0.922 | F 77% |
| 100 | 6.19 to 6.29 | 0.79 | 0.12 | 0.921 | F 76% |
| 101 | 6.22 to 6.32 | 0.79 | 0.11 | 0.920 | F 76% |
| 102 | 6.26 to 6.37 | 0.87 | 0.11 | 0.919 | F 77% |
| 103 | 6.31 to 6.45 | 0.86 | 0.14 | 0.918 | F 78% |
| 104 | 6.35 to 6.52 | 0.90 | 0.19 | 0.916 | F 79% |
| 105 | 6.41 to 6.58 | 0.76 | 0.11 | 0.914 | F 80% |
| 106 | 6.46 to 6.72 | 0.69 | 0.13 | 0.912 | F 76% |
| 107 | 6.50 to 6.76 | 0.67 | 0.12 | 0.911 | F 75% |
| 108 | 6.59 to 6.80 | 0.63 | 0.11 | 0.909 | F 77% |
| 109 | 6.61 to 6.87 | 0.63 | 0.10 | 0.908 | F 78% |
| 110 | 6.67 to 6.94 | 0.59 | 0.09 | 0.906 | F 80% |
| 111 | 6.73 to 7.01 | 0.55 | 0.10 | 0.904 | F 79% |
| 112 | 6.82 to 7.13 | 0.67 | 0.11 | 0.901 | F 79% |
| 113 | 6.92 to 7.25 | 0.67 | 0.11 | 0.899 | F 78% |
| 114 | 6.97 to 7.31 | 0.84 | 0.16 | 0.896 | F 83% |
| 115 | 7.14 to 7.42 | 0.82 | 0.14 | 0.894 | F 84% |
| 116 | 7.22 to 7.47 | 0.79 | 0.14 | 0.892 | F 83% |
| 117 | 7.33 to 7.52 | 0.79 | 0.08 | 0.889 | F 83% |
| 118 | 7.43 to 7.59 | 0.81 | 0.13 | 0.887 | F 84% |
| 119 | 7.53 to 7.77 | 0.71 | 0.10 | 0.884 | F 83% |
| 120 | 7.61 to 7.82 | 0.68 | 0.08 | 0.882 | F 87% |
| 121 | 7.67 to 7.93 | 0.68 | 0.09 | 0.879 | F 86% |
| 122 | 7.88 to 7.99 | 0.62 | 0.15 | 0.876 | F 86% |
| 123 | 7.94 to 8.08 | 0.75 | 0.15 | 0.874 | F 87% |
| 124 | 8.03 to 8.15 | 0.79 | 0.13 | 0.872 | F 85% |
| 125 | 8.10 to 8.24 | 0.61 | 0.10 | 0.869 | F 88% |
| 126 | 8.21 to 8.32 | 0.67 | 0.10 | 0.866 | F 86% |
| 127 | 8.27 to 8.40 | 0.71 | 0.11 | 0.864 | F 86% |
| 128 | 8.30 to 8.46 | 0.60 | 0.12 | 0.862 | F 87% |
| 129 | 8.44 to 8.59 | 0.46 | 0.13 | 0.859 | F 87% |
| 130 | 8.50 to 8.77 | 0.47 | 0.08 | 0.856 | F 86% |
| 131 | 8.65 to 8.95 | 0.44 | 0.10 | 0.852 | F 86% |
| 132 | 8.82 to 9.05 | 0.34 | 0.13 | 0.845 | F 85% |
| 133 | 9.00 to 9.23 | 0.13 | 0.28 | 0.840 | F 90% |
| 134 | 9.16 to 9.31 | 0.33 | 0.21 | 0.837 | F 88% |
| 135 | 9.31 to 9.45 | 0.71 | 0.21 | 0.832 | F 87% |
| 136 | 9.39 to 9.67 | 0.77 | 0.20 | 0.828 | F 88% |
| 137 | 9.52 to 9.85 | 0.92 | 0.23 | 0.822 | F 76% |
| 138 | 9.84 to 10.04 | 0.52 | 0.24 | 0.812 | F 70% |
| 139 | 9.99 to 10.16 | 0.61 | 0.34 | 0.809 | F 75% |
| 140 | 10.03 to 10.21 | 0.35 | 0.46 | 0.807 | F 77% |
| 141 | 10.12 to 10.36 | 0.54 | 0.29 | 0.804 | F 71% |
| 142 | 10.18 to 10.48 | 0.72 | 0.13 | 0.799 | F 67% |
| 143 | 10.39 to 10.59 | 0.73 | 0.16 | 0.795 | F 71% |
| 144 | 10.48 to 10.74 | 0.85 | 0.32 | 0.790 | F 69% |
| 145 | 10.57 to 10.93 | 0.77 | 0.22 | 0.786 | F 64% |
| 146 | 10.81 to 11.04 | 0.85 | 0.23 | 0.781 | F 57% |
| 147 | 10.91 to 11.12 | 0.85 | 0.26 | 0.776 | F 60% |
| 148 | 11.05 to 11.28 | 0.68 | 0.29 | 0.773 | F 65% |
| 149 | 11.15 to 11.35 | 0.84 | 0.41 | 0.769 | F 64% |
| 150 | 11.26 to 11.44 | 0.65 | 0.42 | 0.766 | F 72% |
| 151 | 11.38 to 11.65 | 0.72 | 0.57 | 0.759 | F 74% |
| 152 | 11.53 to 11.77 | 0.71 | 0.29 | 0.755 | F 76% |
| 153 | 11.62 to 11.84 | 0.69 | 0.45 | 0.752 | F 74% |
| 154 | 11.71 to 11.93 | 0.45 | 0.37 | 0.748 | F 74% |
| 155 | 11.86 to 12.05 | 0.19 | 0.25 | 0.744 | F 79% |
| 156 | 11.98 to 12.29 | 0.81 | 0.56 | 0.737 | F 77% |
| 157 | 12.07 to 12.38 | 0.66 | 0.42 | 0.733 | F 74% |
| 158 | 12.09 to 12.61 | 0.45 | 0.53 | 0.729 | F 79% |
| 159 | 12.28 to 12.71 | 0.51 | 0.46 | 0.723 | F 79% |
| 160 | 12.40 to 13.28 | 0.94 | 0.58 | 0.716 | F 73% |
| 161 | 12.55 to 13.41 | 1.11 | 0.63 | 0.711 | F 73% |
| 162 | 12.68 to 13.45 | 1.16 | 0.55 | 0.702 | F 62% |
| 163 | 12.98 to 13.66 | 1.05 | 0.48 | 0.696 | F 62% |
| 164 | 13.07 to 13.79 | 1.06 | 0.53 | 0.689 | F 66% |
| 165 | 13.26 to 13.84 | 1.39 | 0.42 | 0.684 | F 69% |
| 166 | 13.40 to 13.92 | 1.66 | 0.57 | 0.679 | F 67% |
| 167 | 13.67 to 14.08 | 1.29 | 0.64 | 0.674 | F 70% |
| 168 | 13.87 to 14.36 | 0.98 | 0.70 | 0.667 | F 74% |
| 169 | 14.24 to 14.45 | 0.23 | 0.20 | 0.655 | F 83% |
| 170 | 14.52 to 14.75 | 0.33 | 0.32 | 0.646 | F 84% |
| 171 | 14.63 to 14.98 | 0.59 | 0.24 | 0.638 | F 85% |
| 172 | 14.78 to 15.25 | 0.95 | 0.35 | 0.632 | F 82% |
| 173 | 14.86 to 15.40 | 1.16 | 0.09 | 0.624 | F 73% |
| 174 | 14.97 to 15.60 | 1.14 | 0.09 | 0.619 | F 71% |
| 175 | 15.13 to 15.79 | 1.13 | 0.13 | 0.611 | F 79% |
| 176 | 15.31 to 16.05 | 1.13 | 0.18 | 0.605 | F 80% |
| 177 | 15.47 to 16.22 | 1.05 | 0.18 | 0.598 | F 80% |
| 178 | 15.67 to 16.51 | 1.06 | 0.17 | 0.590 | F 80% |
| 179 | 15.82 to 16.68 | 1.09 | 0.28 | 0.583 | F 79% |
| 180 | 16.26 to 17.27 | 0.88 | 0.12 | 0.565 | F 63% |

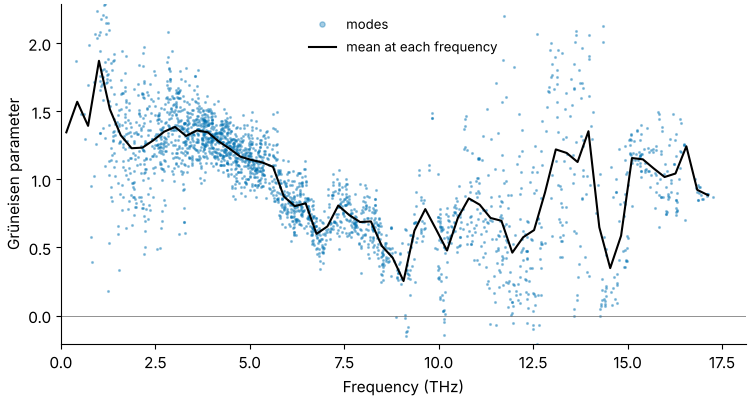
The volume Grüneisen parameters of 2,500 modes of S60 picked at random from the mesh, of which 16 lie outside the plot. A positive one softens as the crystal swells. Modes with a negative one hold 0.8% of the heat capacity at 300 K.

#### Expansion to first order

Warming at a fixed cell builds up a thermal pressure, positive in compression, whose slope with temperature is Σ c·γᵢ/V over the modes, where c is a mode's heat capacity. Letting the cell yield turns that into α = S·Σ c·γ/V. At 300 K, Cv = 2.6617 k per atom and V = 15.783 Å³ per atom, so Cv/V = 2.3284 MPa/K.

| Direction | γ, weighted by heat capacity | Thermal pressure's slope (MPa/K) | α (10⁻⁶/K) |
| --- | --- | --- | --- |
| xx | 1.198 | 2.789 | 20.42 |
| yy | 1.003 | 2.335 | 17.45 |
| zz | 0.940 | 2.189 | 30.98 |
| yz | −0.096 | −0.223 | −27.71 |
| xz | −0.059 | −0.137 | −11.39 |
| xy | 0.037 | 0.085 | 1.60 |

The first three add up to a volume coefficient of 68.8×10⁻⁶/K, and the shears are engineering strains. The tensor's principal values are 8.3, 19.6, 41.0×10⁻⁶/K. Zero-point motion alone swells the static cell by 1.05% in volume. The heat capacity at constant pressure adds T·V·α·C·α, which is 0.0595 k per atom at 300 K.

| T (K) | γ = αBV/Cv | α along a (10⁻⁶/K) | along b | along c | α volume | Volume over the static one (%) | Cp (J/(K mol of atoms)) |
| --- | --- | --- | --- | --- | --- | --- | --- |
| 30 | 1.329 | 3.91 | 1.31 | 3.39 | 10.04 | 1.058 | 2.442 |
| 40 | 1.305 | 5.49 | 2.58 | 6.34 | 16.56 | 1.072 | 4.104 |
| 50 | 1.274 | 7.03 | 3.97 | 9.25 | 22.95 | 1.091 | 5.834 |
| 75 | 1.197 | 10.31 | 7.07 | 15.21 | 36.04 | 1.166 | 9.769 |
| 100 | 1.138 | 12.72 | 9.47 | 19.21 | 45.16 | 1.268 | 12.895 |
| 125 | 1.097 | 14.58 | 11.37 | 21.82 | 51.64 | 1.390 | 15.327 |
| 150 | 1.069 | 16.04 | 12.89 | 23.53 | 56.40 | 1.525 | 17.218 |
| 200 | 1.035 | 18.15 | 15.11 | 25.50 | 62.70 | 1.824 | 19.856 |
| 250 | 1.016 | 19.52 | 16.54 | 26.49 | 66.47 | 2.148 | 21.521 |
| 300 | 1.005 | 20.42 | 17.48 | 27.05 | 68.85 | 2.487 | 22.625 |
| 350 | 0.998 | 21.03 | 18.12 | 27.39 | 70.43 | 2.835 | 23.397 |
| 400 | 0.994 | 21.47 | 18.56 | 27.61 | 71.52 | 3.190 | 23.964 |
| 450 | 0.991 | 21.78 | 18.89 | 27.77 | 72.30 | 3.550 | 24.400 |
| 500 | 0.988 | 22.01 | 19.13 | 27.88 | 72.87 | 3.913 | 24.749 |
| 600 | 0.985 | 22.33 | 19.45 | 28.02 | 73.65 | 4.646 | 25.285 |
| 700 | 0.983 | 22.52 | 19.66 | 28.10 | 74.13 | 5.385 | 25.695 |

Under 30 K the mesh is too coarse for the few modes that count. By 800 K the strain from warming has passed 1.7% in the mean or 3% in one direction, and a theory of first order gives no value.

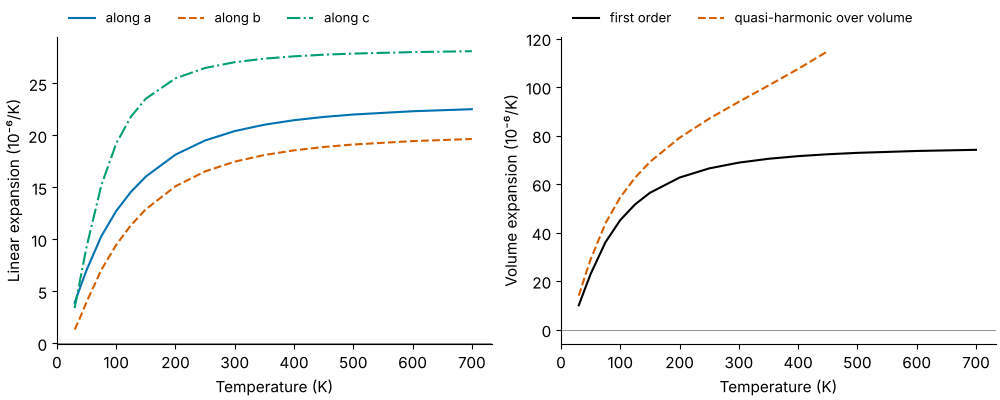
The coefficients of thermal expansion of S60, along the conventional cell's axes to first order (left) and of its volume (right). The first-order curves end before the strain from warming passes 1.7% in the mean or 3% in one direction. The quasi-harmonic curve ends where its least free energy leaves the volumes in the fit, or at 1,000 K.

#### The quasi-harmonic approximation over volume

At each of these volumes the cell's shape and the atoms were relaxed in the static potential, and the phonons were calculated again. Energies are in meV per atom, the static one being measured from the static minimum.

| Change (%) | Volume (Å³/atom) | Static energy | Static pressure (GPa) | Lowest mode (THz) | Mean (THz) | Phonons' free energy at 0 K | 300 K | 600 K | 900 K | In the fit |
| --- | --- | --- | --- | --- | --- | --- | --- | --- | --- | --- |
| −3.5 | 15.231 | 2.22 | 1.336 | 0.24 | 6.983 | 43.32 | −0.95 | −117.27 | −272.47 | yes |
| −2.0 | 15.467 | 0.70 | 0.726 | 0.23 | 6.891 | 42.75 | −2.27 | −119.72 | −276.10 | yes |
| −1.0 | 15.625 | 0.17 | 0.352 | 0.23 | 6.832 | 42.38 | −3.12 | −121.30 | −278.44 | yes |
| 0.0 | 15.783 | 0.00 | 0.000 | 0.22 | 6.774 | 42.02 | −3.97 | −122.89 | −280.79 | yes |
| 1.0 | 15.941 | 0.16 | −0.329 | 0.23 | 6.719 | 41.68 | −4.77 | −124.39 | −283.01 | yes |
| 2.0 | 16.099 | 0.64 | −0.637 | 0.23 | 6.663 | 41.34 | −5.64 | −126.01 | −285.41 | yes |
| 3.5 | 16.335 | 1.90 | −1.056 | 0.21 | 6.582 | 40.83 | −7.02 | −128.63 | −289.30 | yes |
| 5.0 | 16.572 | 3.73 | −1.398 | 0.20 | 6.509 | 40.38 | −8.35 | −131.19 | −293.10 | yes |
| 7.0 | 16.888 | 6.82 | −1.725 | 0.19 | 6.436 | 39.93 | −9.68 | −133.73 | −296.88 | no |
| 9.5 | 17.282 | 9.57 | −1.446 | 0.16 | 6.499 | 40.32 | −9.20 | −132.92 | −295.72 | no |

Modes that are imaginary or under 0.1 THz are left out of the sums, and take their entropy with them. So the fit uses the longest run of volumes round the static one in which a real lowest mode keeps a third of its frequency, the share that is left out changes by under 0.05%, the cell relaxed, and the results lie on smooth curves.

The static energy is fitted by a third-order Birch–Murnaghan curve, which gives the calculated pressures within 0.03 GPa, and the phonons' free energy by a parabola, which misses it at 300 K by at most 0.045 meV per atom. Their sum F is least at the equilibrium volume. There B = V·∂²F/∂V², α = (∂s/∂V)/B with s the entropy, and Cp = Cv + T·V·B·α².

| T (K) | Volume (Å³/atom) | B (GPa) | α volume (10⁻⁶/K) | The same to first order | Cp (J/(K mol of atoms)) |
| --- | --- | --- | --- | --- | --- |
| 0 | 15.9510 | 32.8 | 0.0 | 0.0 | 0.000 |
| 50 | 15.9601 | 32.4 | 29.0 | 23.0 | 5.948 |
| 75 | 15.9749 | 32.1 | 43.8 | 36.0 | 9.905 |
| 100 | 15.9946 | 31.6 | 54.6 | 45.2 | 13.044 |
| 125 | 16.0181 | 31.2 | 62.7 | 51.6 | 15.487 |
| 150 | 16.0446 | 30.7 | 69.1 | 56.4 | 17.392 |
| 200 | 16.1043 | 29.7 | 79.1 | 62.7 | 20.063 |
| 250 | 16.1714 | 28.6 | 87.0 | 66.5 | 21.775 |
| 300 | 16.2448 | 27.5 | 93.9 | 68.8 | 22.944 |
| 350 | 16.3240 | 26.4 | 100.6 | 70.4 | 23.805 |
| 400 | 16.4092 | 25.2 | 107.5 | 71.5 | 24.489 |
| 450 | 16.5004 | 24.0 | 114.8 | 72.3 | 25.075 |

By 500 K the least free energy has left the volumes in the fit, and no value is given.

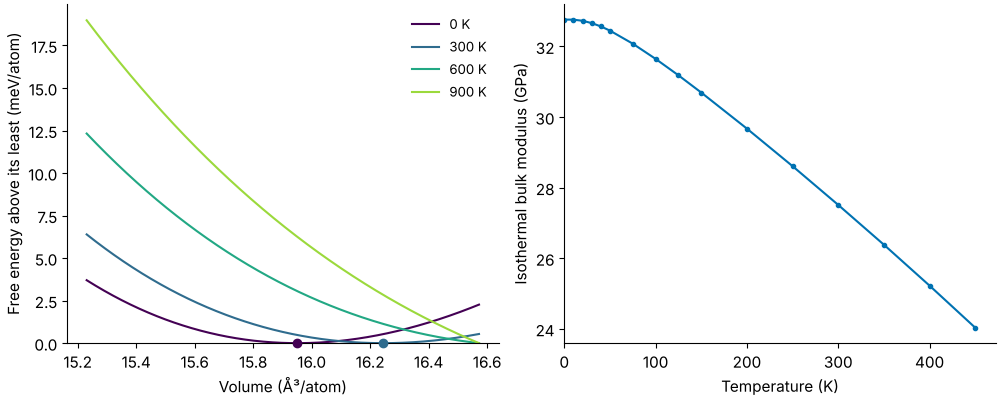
The fitted quasi-harmonic free energy of S60 against volume, each curve measured from its own lowest value, with a dot on each minimum that lies inside the range (left). The bulk modulus is the curvature at the minimum (right).

#### Error bars

The first-order calculation was repeated with a supercell of 1260 atoms, a mesh of 6×6×4 and strains of ±1.0%. Its lowest mode is 0.14 THz. At 300 K the two runs give the following.

| Run | α along a (10⁻⁶/K) | along b | along c | α volume | γ = αBV/Cv | Static B (GPa) | Cp (J/(K mol of atoms)) | Entropy (J/(K mol of atoms)) |
| --- | --- | --- | --- | --- | --- | --- | --- | --- |
| Main | 20.42 | 17.48 | 27.05 | 68.85 | 1.01 | 34.00 | 22.63 | 29.35 |
| Repeated | 19.94 | 17.80 | 29.39 | 70.13 | 1.02 | 34.02 | 22.63 | 29.36 |

The fit over volume was repeated without an outer volume.

| Fit | B (GPa) | α volume (10⁻⁶/K) |
| --- | --- | --- |
| All volumes | 27.51 | 93.93 |
| Without the smallest | 26.44 | 98.76 |
| Without the largest | 28.45 | 89.26 |

| Value | Source | Arithmetic | Change |
| --- | --- | --- | --- |
| Volume expansion, first order (10⁻⁶/K) | supercell, mesh and strain | 70.13 − 68.85 | 1.28 |
| Volume expansion, first order (10⁻⁶/K) | the two theories | 93.93 − 68.85 | 25.08 |
| Volume expansion, quasi-harmonic over volume (10⁻⁶/K) | the two theories | 68.85 − 93.93 | −25.08 |
| Volume expansion, quasi-harmonic over volume (10⁻⁶/K) | the fit's range | 98.76 − 93.93 | 4.83 |
| Grüneisen parameter, αBV/Cv | supercell, mesh and strain | 1.02 − 1.01 | 0.01 |
| Grüneisen parameter, αBV/Cv | the two theories | 25.08 × 0.0146, which is BV/Cv in 10⁶ K | 0.37 |
| Cp (J/(K mol of atoms)) | supercell, mesh and strain | 22.63 − 22.63 | 0.00 |
| Cp (J/(K mol of atoms)) | the expansion's bar | 2 × 25.11/68.85 × 0.49, which is Cp − Cv | 0.36 |
| Vibrational entropy (J/(K mol of atoms)) | supercell, mesh and strain | 29.36 − 29.35 | 0.01 |
| Static bulk modulus (GPa) | supercell, mesh and strain | 34.02 − 34.00 | 0.02 |
| Bulk modulus, quasi-harmonic over volume (GPa) | the fit's range | 26.44 − 27.51 | −1.07 |

A value's bar is the root of the sum of the squares of its changes, and at least one in the last place that is printed.

### The polymorph's values

| At 300 K | Value | Error bar | The bar covers |
| --- | --- | --- | --- |
| Volume expansion, first order (10⁻⁶/K) | 68.8 | ±25.1 | supercell, mesh and strain; the two theories |
| Volume expansion, quasi-harmonic over volume (10⁻⁶/K) | 93.9 | ±25.5 | the two theories; the fit's range |
| Grüneisen parameter, αBV/Cv | 1.01 | ±0.37 | supercell, mesh and strain; the two theories |
| Cp (J/(K mol of atoms)) | 22.63 | ±0.36 | supercell, mesh and strain; the expansion's bar |
| Vibrational entropy (J/(K mol of atoms)) | 29.35 | ±0.01 | supercell, mesh and strain |
| Static bulk modulus (GPa) | 34.0 | ±0.1 | supercell, mesh and strain |
| Bulk modulus, quasi-harmonic over volume (GPa) | 27.5 | ±1.1 | the fit's range |
| Cp (J/(g K)) | 0.665 | ±0.011 | supercell, mesh and strain; the expansion's bar |
| Debye temperature of the hot limit, from the mean square frequency (K) | 488 | not calculated | nothing |

The linear expansion of S60 at 300 K, to first order and in 10⁻⁶/K, is:

| Run | Along a | Along b | Along c | Least principal value | Middle | Greatest |
| --- | --- | --- | --- | --- | --- | --- |
| Main | 20.4 | 17.5 | 27.0 | 8.3 | 19.6 | 41.0 |
| Repeated with other settings | 19.9 | 17.8 | 29.4 | 14.8 | 19.4 | 36.0 |

As a test, six supercells were drawn from the harmonic phonons' own distribution of displacements, with zero-point motion. This is the rms force that the harmonic constants miss in them, as a share of the whole, at the first of 100, 300 and 600 K where it passes 40%. The test's supercell is smaller than the phonons', and has harmonic constants of its own. A large share need not shift an element's mean frequency much.

| T (K) | All atoms of S60 | F | Mg | K | Zn | Sn |
| --- | --- | --- | --- | --- | --- | --- |
| 300 | 35% | 34% | 29% | 44% | 29% | 38% |
| 600 | 49% | 48% | 43% | 60% | 38% | 47% |

No bar covers anharmonicity beyond the quasi-harmonic level or the functional's error. In S60 49% of the rms force at 600 K isn't harmonic, so its values at that temperature and above are rough. For K in S60 44% of the rms force isn't harmonic at 300 K, so that element's motion is rough from there. No separate long-range electric term is added to the phonons, so the splitting of longitudinal from transverse optical modes is missing at Γ and rough near it. Values above room temperature assume that the phase survives.

## Inelastic neutron scattering of polymorph S60

The phonons here are calculated in the learned interatomic potential that was used for the structure search.

A neutron that creates a phonon loses that phonon's energy, so the scattering at each momentum transfer Q maps the spectrum. For one mode of angular frequency ω and eigenvector e, the strength is |Σ b·exp(−Q·U·Q/2)·(Q·e)/√m|²·(n + 1)·ħ/(2ω). Σ runs over the primitive cell's N atoms, b is the natural element's coherent scattering length in pymatgen's table, U the atom's mean square displacement, m its mass and n the mode's occupation. The dynamical matrix is taken at Q with the atoms' positions in its phases, so e already holds the phase factor through which the atoms interfere. S(Q, E) is the sum of the strengths in an energy bin, averaged over the directions of Q, and divided by N and by the bin's width. Modes under 0.1 THz are left out.

### Polymorph S60

The phonons are the learned potential's, from a supercell of 2700 atoms. In each of 40 shells of Q, 0.25 1/Å thick, 100 vectors were drawn at random. The table gives S(Q, E) in thousandths of fm² per meV and atom, averaged over ranges of Q in 1/Å. Empty rows are skipped. Below the optical modes the scattering comes from few of the vectors, and is the least sure. Warming fills the low modes, but its thermal factor also weakens every one-phonon line, so the warm spectrum can lie under the cold one at high energies.

| Energy (meV) | 20 K, Q 0 to 2 | 20 K, Q 2 to 4 | 20 K, Q 4 to 6 | 20 K, Q 6 to 8 | 20 K, Q 8 to 10 | 300 K, Q 2 to 10 |
| --- | --- | --- | --- | --- | --- | --- |
| 0.0 to 1.9 | 0.4 | 16.1 | 8.4 | 26.0 | 107.3 | 202.6 |
| 1.9 to 3.7 | 2.1 | 25.2 | 62.3 | 114.9 | 136.0 | 263.8 |
| 3.7 to 5.6 | 3.4 | 40.3 | 92.8 | 165.2 | 220.6 | 270.3 |
| 5.6 to 7.4 | 2.4 | 31.9 | 76.9 | 138.6 | 189.6 | 191.6 |
| 7.4 to 9.3 | 2.5 | 34.8 | 82.3 | 149.3 | 191.6 | 178.1 |
| 9.3 to 11.1 | 2.6 | 34.7 | 88.8 | 153.6 | 198.6 | 166.2 |
| 11.1 to 13.0 | 3.1 | 37.6 | 95.5 | 167.8 | 221.5 | 160.6 |
| 13.0 to 14.9 | 2.9 | 36.4 | 93.8 | 164.1 | 215.1 | 142.8 |
| 14.9 to 16.7 | 3.3 | 36.2 | 94.8 | 165.0 | 221.5 | 142.2 |
| 16.7 to 18.6 | 3.0 | 33.3 | 82.7 | 145.6 | 193.5 | 119.6 |
| 18.6 to 20.4 | 3.2 | 30.9 | 74.9 | 138.7 | 184.3 | 103.2 |
| 20.4 to 22.3 | 3.4 | 30.5 | 69.4 | 128.8 | 176.1 | 90.4 |
| 22.3 to 24.2 | 3.0 | 22.5 | 53.8 | 95.3 | 129.2 | 64.9 |
| 24.2 to 26.0 | 4.0 | 26.6 | 62.0 | 113.3 | 157.2 | 71.2 |
| 26.0 to 27.9 | 3.6 | 22.3 | 53.6 | 91.7 | 131.5 | 59.4 |
| 27.9 to 29.7 | 2.5 | 14.3 | 33.4 | 60.2 | 87.1 | 38.8 |
| 29.7 to 31.6 | 3.0 | 14.8 | 36.2 | 64.8 | 90.7 | 36.6 |
| 31.6 to 33.4 | 2.8 | 13.4 | 31.9 | 56.8 | 80.3 | 33.2 |
| 33.4 to 35.3 | 2.9 | 13.1 | 31.6 | 55.6 | 84.2 | 31.3 |
| 35.3 to 37.2 | 1.3 | 6.0 | 14.8 | 28.6 | 40.3 | 16.2 |
| 37.2 to 39.0 | 1.2 | 7.6 | 18.2 | 36.3 | 49.5 | 20.0 |
| 39.0 to 40.9 | 0.5 | 4.5 | 10.2 | 20.7 | 27.0 | 11.5 |
| 40.9 to 42.7 | 0.8 | 7.7 | 20.4 | 37.5 | 52.1 | 22.2 |
| 42.7 to 44.6 | 0.7 | 5.9 | 16.1 | 28.9 | 38.7 | 16.7 |
| 44.6 to 46.4 | 0.8 | 6.4 | 17.0 | 29.5 | 42.4 | 17.3 |
| 46.4 to 48.3 | 0.8 | 6.1 | 16.7 | 27.5 | 39.1 | 14.8 |
| 48.3 to 50.2 | 0.8 | 5.5 | 15.4 | 26.3 | 38.1 | 13.1 |
| 50.2 to 52.0 | 0.8 | 5.5 | 14.8 | 25.1 | 35.9 | 12.3 |
| 52.0 to 53.9 | 0.6 | 3.0 | 8.9 | 14.1 | 22.1 | 7.6 |
| 53.9 to 55.7 | 0.9 | 4.0 | 11.5 | 16.9 | 29.4 | 11.2 |
| 55.7 to 57.6 | 1.1 | 4.4 | 12.2 | 18.3 | 33.0 | 11.4 |
| 57.6 to 59.4 | 0.6 | 2.0 | 5.2 | 7.3 | 14.6 | 4.3 |
| 59.4 to 61.3 | 0.7 | 2.8 | 7.1 | 11.0 | 18.3 | 5.1 |
| 61.3 to 63.2 | 1.0 | 3.3 | 9.2 | 13.9 | 23.6 | 7.6 |
| 63.2 to 65.0 | 0.9 | 3.3 | 9.3 | 13.4 | 23.8 | 8.7 |
| 65.0 to 66.9 | 0.8 | 2.6 | 8.1 | 12.1 | 20.1 | 7.5 |
| 66.9 to 68.7 | 0.6 | 1.7 | 5.5 | 8.2 | 14.4 | 5.2 |
| 68.7 to 70.6 | 0.2 | 0.8 | 2.1 | 3.3 | 5.7 | 2.0 |
| 70.6 to 72.5 | 0.0 | 0.2 | 0.6 | 0.8 | 1.6 | 0.5 |

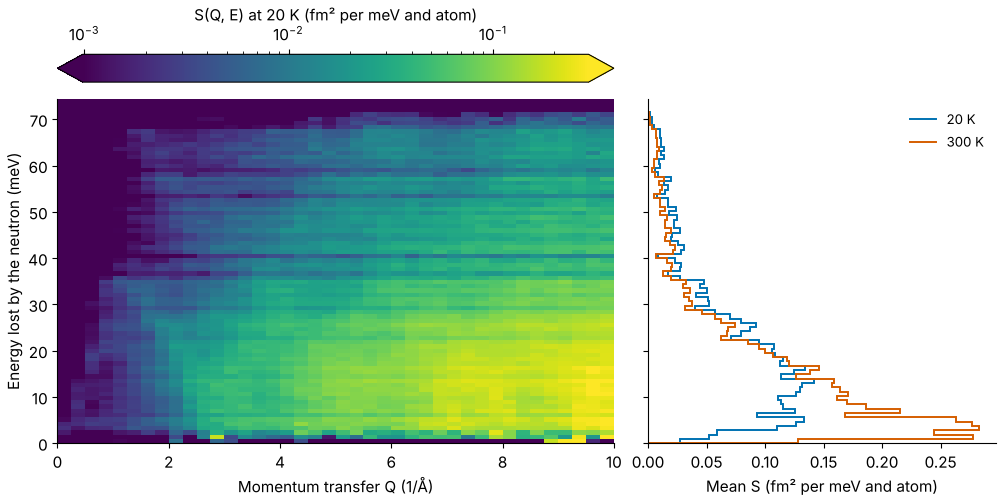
The coherent one-phonon scattering by a powder of S60 at 20 K (left, on a logarithmic scale), and its mean over Q from 2 to 10 1/Å at two temperatures (right). The speckle comes from sampling 100 vectors in each shell of Q.

These are the peaks of the mean spectrum at 20 K. A peak is a bin, 0.93 meV wide, that stands over three combined standard errors above the dip between it and any higher one. The search starts after the first bin that lies wholly above 0.1 THz, and at most the ten highest are listed.

| Energy (meV) | THz | S (fm² per meV and atom) | Standard error of S over ten batches of directions |
| --- | --- | --- | --- |
| 5.1 | 1.24 | 0.1334 | ±0.0032 |
| 7.0 | 1.68 | 0.1255 | ±0.0024 |
| 13.5 | 3.26 | 0.1414 | ±0.0016 |
| 16.3 | 3.93 | 0.1339 | ±0.0016 |
| 25.5 | 6.18 | 0.0924 | ±0.0010 |
| 30.2 | 7.30 | 0.0524 | ±0.0006 |
| 33.0 | 7.97 | 0.0502 | ±0.0006 |
| 34.8 | 8.42 | 0.0481 | ±0.0009 |
| 38.5 | 9.32 | 0.0285 | ±0.0007 |
| 42.3 | 10.22 | 0.0309 | ±0.0006 |

### Limits

As a test, six supercells were drawn from the harmonic phonons' own distribution of displacements, with zero-point motion. This is the rms force that the harmonic constants miss in them, as a share of the whole, at the first of 100, 300 and 600 K where it passes 40%. The test's supercell is smaller than the phonons', and has harmonic constants of its own. A large share need not shift an element's mean frequency much.

| T (K) | All atoms of S60 | F | Mg | K | Zn | Sn |
| --- | --- | --- | --- | --- | --- | --- |
| 300 | 35% | 34% | 29% | 44% | 29% | 38% |
| 600 | 49% | 48% | 43% | 60% | 38% | 47% |

The bars cover the sampling alone. Incoherent scattering, absorption, scattering by several phonons and the modes' widths are left out, as is which Q and E an instrument can reach. In S60 49% of the rms force at 600 K isn't harmonic, so its values at that temperature and above are rough. For K in S60 44% of the rms force isn't harmonic at 300 K, so that element's motion is rough from there. No separate long-range electric term is added to the phonons, so the splitting of longitudinal from transverse optical modes is missing at Γ and rough near it.

## Powder patterns and thermal motion of polymorph S60

DFT here is VASP in r²SCAN+rVV10.

The phonons here are calculated in the learned interatomic potential that was used for the structure search.

A powder pattern is how a laboratory would recognise the phase. The lines' places follow from the cell by Bragg's law, λ = 2d sin θ, and their strengths from the structure factor F = Σ f·exp(−2π² g·U·g)·exp(2πi g·r), summed over the atoms. Here g is the reciprocal vector of length 1/d, r an atom's place, U its tensor of mean square displacements, and f its scattering strength. For X-rays f starts at the atomic number and falls with sin θ/λ, and for neutrons it's a fixed length, which doesn't grow with the atomic number. Both come from standard tables for neutral, natural atoms. The wavelength is set to λ = 1.5406 Å (copper Kα₁) throughout.

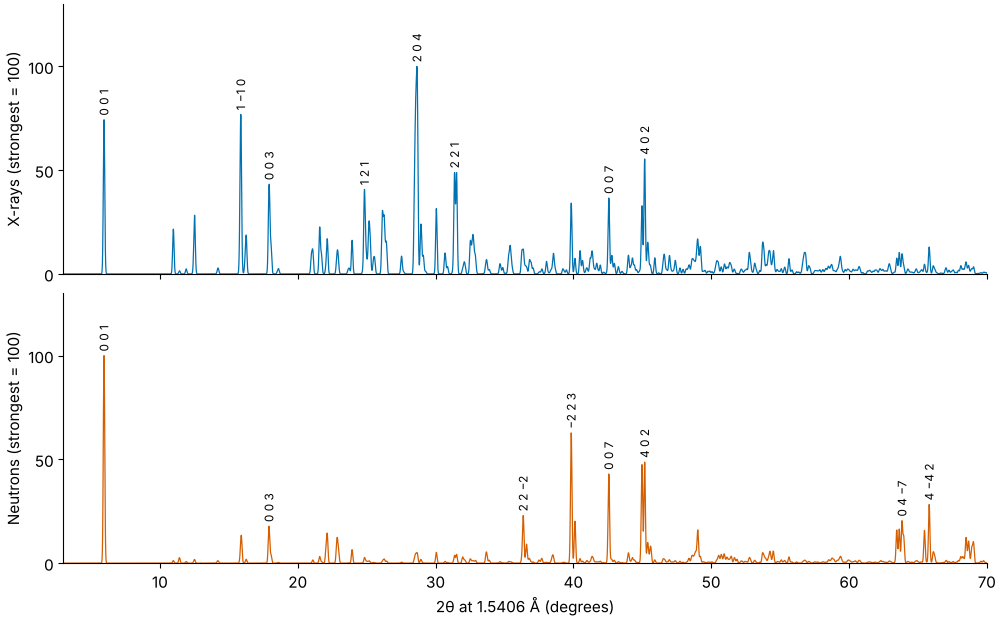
The calculated powder pattern of S60, for X-rays (top) and neutrons (bottom). Lines are given a full width of 0.12°, and some strong peaks are labelled, in the conventional cell of S60, by the reflection that adds the most at their top.

### Polymorph S60

DFT's static cell, in P1, has a = 7.960, b = 7.999 and c = 15.232 Å, with α = 89.2°, β = 74.9° and γ = 89.8°. The thermal strain comes from the learned potential's phonons in twelve strained cells. To first order it is the elastic compliance times Σ E·γ/V, where E is a mode's energy with its zero-point part, γ its Grüneisen tensor and V the volume. At 300 K that gives 0.78%, 0.70% and 0.89% along a, b and c. The cell then has a = 8.022, b = 8.055 and c = 15.368 Å, with α = 89.6°, β = 75.1° and γ = 89.7°, which is 2.5% larger in volume. The fractional coordinates are left as DFT's.

#### Thermal motion

An atom of mass m has U = Σ E·e·e*/(m·ω²), averaged over the mesh's wave vectors and summed over the branches, where E is a mode's energy with its zero-point part and e the atom's part of its eigenvector. These come from the learned potential's harmonic phonons, on a mesh of 8×8×4. A finite mesh misses a little of the longest waves' motion. At 300 K the distinct sites have the following, in Å², with B = 8π²U for the mean.

| Element and Wyckoff letter | x | y | z | Least U | Middle | Greatest | Mean U | B |
| --- | --- | --- | --- | --- | --- | --- | --- | --- |
| F a | 0.2549 | 0.9539 | 0.9282 | 0.0112 | 0.0168 | 0.0310 | 0.0197 | 1.55 |
| F a | 0.4192 | 0.4590 | 0.6621 | 0.0097 | 0.0156 | 0.0161 | 0.0138 | 1.09 |
| F a | 0.7131 | 0.6990 | 0.0770 | 0.0185 | 0.0247 | 0.0777 | 0.0403 | 3.18 |
| F a | 0.9040 | 0.9617 | 0.6796 | 0.0130 | 0.0157 | 0.0163 | 0.0150 | 1.18 |
| F a | 0.8663 | 0.2142 | 0.7959 | 0.0070 | 0.0259 | 0.0403 | 0.0244 | 1.93 |
| F a | 0.3601 | 0.7162 | 0.7938 | 0.0073 | 0.0197 | 0.0225 | 0.0165 | 1.30 |
| F a | 0.3453 | 0.2084 | 0.8062 | 0.0076 | 0.0185 | 0.0200 | 0.0154 | 1.21 |
| F a | 0.8580 | 0.6964 | 0.7861 | 0.0071 | 0.0209 | 0.0259 | 0.0180 | 1.42 |
| F a | 0.1239 | 0.9586 | 0.7788 | 0.0066 | 0.0203 | 0.0293 | 0.0187 | 1.48 |
| F a | 0.5950 | 0.9750 | 0.8013 | 0.0072 | 0.0239 | 0.0304 | 0.0205 | 1.62 |
| F a | 0.1000 | 0.4575 | 0.8061 | 0.0072 | 0.0191 | 0.0214 | 0.0159 | 1.26 |
| F a | 0.6135 | 0.4520 | 0.7914 | 0.0069 | 0.0201 | 0.0243 | 0.0171 | 1.35 |
| F a | 0.0580 | 0.4779 | 0.3936 | 0.0113 | 0.0189 | 0.0208 | 0.0170 | 1.35 |
| F a | 0.3281 | 0.4714 | 0.9359 | 0.0110 | 0.0207 | 0.0227 | 0.0181 | 1.43 |
| F a | 0.9429 | 0.2456 | 0.2277 | 0.0222 | 0.0346 | 0.0416 | 0.0328 | 2.59 |
| F a | 0.2327 | 0.7276 | 0.0721 | 0.0165 | 0.0368 | 0.0486 | 0.0340 | 2.68 |
| F a | 0.7552 | 0.4443 | 0.9319 | 0.0126 | 0.0212 | 0.0299 | 0.0213 | 1.68 |
| F a | 0.5577 | 0.9651 | 0.3943 | 0.0120 | 0.0194 | 0.0201 | 0.0171 | 1.35 |
| F a | 0.2112 | 0.2001 | 0.0764 | 0.0157 | 0.0251 | 0.0589 | 0.0332 | 2.62 |
| F a | 0.4612 | 0.6978 | 0.2350 | 0.0183 | 0.0281 | 0.0406 | 0.0290 | 2.29 |
| F a | 0.8226 | 0.7033 | 0.2295 | 0.0214 | 0.0369 | 0.0564 | 0.0382 | 3.02 |
| F a | 0.4788 | 0.4468 | 0.0782 | 0.0141 | 0.0189 | 0.0341 | 0.0224 | 1.77 |
| F a | 0.9535 | 0.9514 | 0.0687 | 0.0198 | 0.0285 | 0.0445 | 0.0309 | 2.44 |
| F a | 0.3053 | 0.2231 | 0.2368 | 0.0157 | 0.0358 | 0.0399 | 0.0304 | 2.40 |
| F a | 0.4356 | 0.9675 | 0.6616 | 0.0091 | 0.0158 | 0.0169 | 0.0140 | 1.10 |
| F a | 0.0583 | 0.9707 | 0.3963 | 0.0130 | 0.0187 | 0.0201 | 0.0173 | 1.36 |
| F a | 0.9320 | 0.4566 | 0.6623 | 0.0096 | 0.0154 | 0.0164 | 0.0138 | 1.09 |
| F a | 0.5638 | 0.4573 | 0.3873 | 0.0109 | 0.0212 | 0.0230 | 0.0184 | 1.45 |
| F a | 0.4919 | 0.7178 | 0.5289 | 0.0070 | 0.0138 | 0.0185 | 0.0131 | 1.03 |
| F a | 0.9900 | 0.2182 | 0.5325 | 0.0070 | 0.0140 | 0.0182 | 0.0131 | 1.03 |
| F a | 0.9885 | 0.7134 | 0.5353 | 0.0070 | 0.0140 | 0.0185 | 0.0131 | 1.04 |
| F a | 0.4925 | 0.2106 | 0.5284 | 0.0068 | 0.0145 | 0.0184 | 0.0133 | 1.05 |
| F a | 0.7450 | 0.4660 | 0.5298 | 0.0064 | 0.0147 | 0.0190 | 0.0134 | 1.06 |
| F a | 0.2397 | 0.4658 | 0.5264 | 0.0064 | 0.0151 | 0.0190 | 0.0135 | 1.06 |
| F a | 0.7387 | 0.9645 | 0.5315 | 0.0065 | 0.0150 | 0.0183 | 0.0133 | 1.05 |
| F a | 0.2402 | 0.9646 | 0.5367 | 0.0066 | 0.0141 | 0.0184 | 0.0130 | 1.03 |
| Mg a | 0.9927 | 0.4664 | 0.5277 | 0.0062 | 0.0069 | 0.0099 | 0.0077 | 0.61 |
| Mg a | 0.3571 | 0.9605 | 0.7939 | 0.0066 | 0.0075 | 0.0098 | 0.0080 | 0.63 |
| Mg a | 0.4933 | 0.9648 | 0.5279 | 0.0065 | 0.0068 | 0.0096 | 0.0076 | 0.60 |
| Mg a | 0.8577 | 0.4555 | 0.7967 | 0.0067 | 0.0071 | 0.0105 | 0.0081 | 0.64 |
| K a | 0.0511 | 0.2488 | 0.9504 | 0.0185 | 0.0228 | 0.0312 | 0.0242 | 1.91 |
| K a | 0.4970 | 0.1947 | 0.9500 | 0.0180 | 0.0195 | 0.0373 | 0.0249 | 1.97 |
| K a | 0.1778 | 0.2173 | 0.6631 | 0.0116 | 0.0135 | 0.0150 | 0.0133 | 1.05 |
| K a | 0.6398 | 0.4140 | 0.2087 | 0.0192 | 0.0278 | 0.0452 | 0.0307 | 2.42 |
| K a | 0.3018 | 0.7249 | 0.4030 | 0.0141 | 0.0155 | 0.0183 | 0.0160 | 1.26 |
| K a | 0.8076 | 0.2163 | 0.4026 | 0.0142 | 0.0146 | 0.0190 | 0.0159 | 1.26 |
| K a | 0.3015 | 0.2115 | 0.4039 | 0.0130 | 0.0151 | 0.0180 | 0.0153 | 1.21 |
| K a | 0.6727 | 0.2148 | 0.6640 | 0.0116 | 0.0130 | 0.0150 | 0.0132 | 1.04 |
| K a | 0.1777 | 0.7048 | 0.6628 | 0.0120 | 0.0134 | 0.0146 | 0.0134 | 1.05 |
| K a | 0.6702 | 0.7086 | 0.6635 | 0.0118 | 0.0130 | 0.0150 | 0.0132 | 1.05 |
| K a | 0.8078 | 0.7217 | 0.4012 | 0.0147 | 0.0151 | 0.0191 | 0.0163 | 1.29 |
| K a | 0.1746 | 0.5129 | 0.2063 | 0.0187 | 0.0319 | 0.0407 | 0.0304 | 2.40 |
| Zn a | 0.3568 | 0.4658 | 0.7995 | 0.0067 | 0.0073 | 0.0096 | 0.0078 | 0.62 |
| Zn a | 0.9890 | 0.9654 | 0.5333 | 0.0059 | 0.0065 | 0.0125 | 0.0083 | 0.66 |
| Zn a | 0.4948 | 0.4641 | 0.5229 | 0.0061 | 0.0067 | 0.0097 | 0.0075 | 0.59 |
| Sn a | 0.5394 | 0.6229 | 0.9775 | 0.0133 | 0.0153 | 0.0189 | 0.0158 | 1.25 |
| Sn a | 0.8466 | 0.9481 | 0.8300 | 0.0071 | 0.0079 | 0.0103 | 0.0084 | 0.66 |
| Sn a | 0.0775 | 0.7599 | 0.9833 | 0.0138 | 0.0198 | 0.0230 | 0.0189 | 1.49 |
| Sn a | 0.6638 | 0.8670 | 0.1843 | 0.0216 | 0.0280 | 0.0370 | 0.0288 | 2.28 |
| Sn a | 0.1367 | 0.0623 | 0.1934 | 0.0164 | 0.0210 | 0.0357 | 0.0244 | 1.92 |

| T (K) | Mean U of F | Mean U of Mg | Mean U of K | Mean U of Zn | Mean U of Sn |
| --- | --- | --- | --- | --- | --- |
| 0 | 0.0049 | 0.0024 | 0.0038 | 0.0017 | 0.0021 |
| 100 | 0.0083 | 0.0036 | 0.0072 | 0.0031 | 0.0067 |
| 200 | 0.0140 | 0.0056 | 0.0129 | 0.0054 | 0.0129 |
| 300 | 0.0202 | 0.0078 | 0.0189 | 0.0079 | 0.0193 |
| 400 | 0.0266 | 0.0102 | 0.0250 | 0.0104 | 0.0256 |
| 600 | 0.0395 | 0.0149 | 0.0373 | 0.0155 | 0.0384 |
| 900 | 0.0589 | 0.0221 | 0.0558 | 0.0231 | 0.0575 |

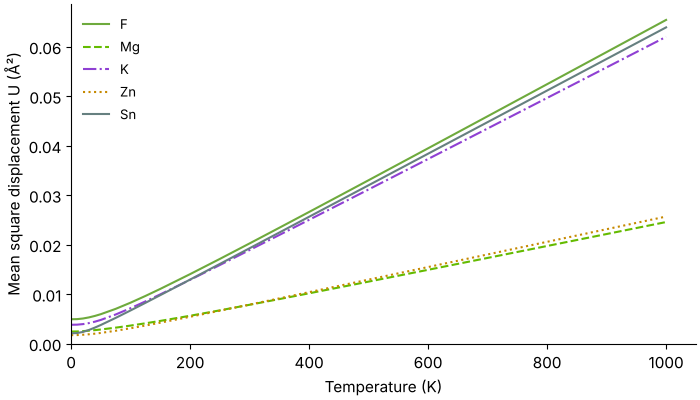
The harmonic mean square displacement along one direction in S60, averaged over directions and over each element's atoms. What remains at 0 K is zero-point motion.

#### The strongest X-ray line, worked through

For 0 0 1, d = 14.8531 Å, so 2θ = 5.95° and sin θ/λ = 0.0337 per Å. Each element's sum is over its atoms in the calculated cell of 60, and holds their phases and thermal factors.

| Element | f (electrons) | Sum, real part | Imaginary part |
| --- | --- | --- | --- |
| F | 8.92 | −3.112 | −5.196 |
| Mg | 11.76 | −1.406 | −2.265 |
| K | 18.61 | −2.915 | 0.188 |
| Zn | 29.72 | −1.660 | −1.302 |
| Sn | 49.50 | 3.211 | 0.729 |

Adding f times each sum gives |F| = 72.9 electrons. The line's strength is |F|² times the number of equivalent reflections, 2, times the Lorentz and polarisation factor (1 + cos²2θ)/(sin²θ·cos θ) = 740.6. Neutrons have the same form without the factor 1 + cos²2θ.

#### Lines

From 2θ = 3.1° to 70°, 408 distinct reflections reach 1% of the strongest for X-rays or for neutrons. These are the 150 strongest. Reflections that overlap are listed apart.

| h k l | d (Å) | 2θ (°) | Equivalents | X-ray F (electrons) | X-ray strength (strongest = 100) | Neutron F (fm) | Neutron strength (strongest = 100) |
| --- | --- | --- | --- | --- | --- | --- | --- |
| 0 0 1 | 14.8531 | 5.95 | 2 | 72.9 | 100.0 | 50.5 | 100.0 |
| 0 1 0 | 8.0552 | 10.97 | 2 | 72.8 | 29.1 | 10.4 | 1.2 |
| 0 1 1 | 7.0968 | 12.46 | 2 | 36.7 | 5.7 | 6.5 | 0.4 |
| 0 1 −1 | 7.0652 | 12.52 | 2 | 91.1 | 34.8 | 13.3 | 1.6 |
| 1 1 1 | 5.5961 | 15.82 | 2 | 75.8 | 15.0 | 5.3 | 0.2 |
| 1 1 0 | 5.5951 | 15.83 | 2 | 70.3 | 12.9 | 14.8 | 1.2 |
| 1 −1 0 | 5.5774 | 15.88 | 2 | 176.9 | 81.0 | 30.2 | 5.1 |
| 1 −1 1 | 5.5631 | 15.92 | 2 | 51.6 | 6.8 | 40.1 | 8.9 |
| 0 1 2 | 5.4746 | 16.18 | 2 | 50.5 | 6.3 | 3.8 | 0.1 |
| 0 1 −2 | 5.4457 | 16.26 | 2 | 97.8 | 23.6 | 18.7 | 1.8 |
| 0 0 3 | 4.9510 | 17.90 | 2 | 128.0 | 33.2 | 56.2 | 13.9 |
| 1 1 2 | 4.9395 | 17.94 | 2 | 53.3 | 5.7 | 20.6 | 1.9 |
| 1 1 −1 | 4.9373 | 17.95 | 2 | 100.7 | 20.4 | 20.9 | 1.9 |
| −1 1 1 | 4.9359 | 17.96 | 2 | 53.9 | 5.8 | 20.0 | 1.8 |
| 1 −1 2 | 4.9062 | 18.07 | 2 | 91.9 | 16.8 | 29.0 | 3.6 |
| 0 1 3 | 4.2280 | 20.99 | 2 | 87.9 | 11.2 | 2.3 | 0.0 |
| 0 1 −3 | 4.2080 | 21.10 | 2 | 99.2 | 14.2 | 21.9 | 1.5 |
| 1 1 3 | 4.1133 | 21.59 | 2 | 62.4 | 5.4 | 25.3 | 2.0 |
| 1 1 −2 | 4.1112 | 21.60 | 2 | 129.5 | 23.0 | 18.7 | 1.1 |
| 1 −1 3 | 4.0879 | 21.72 | 2 | 93.9 | 12.0 | 15.6 | 0.7 |
| 0 2 0 | 4.0276 | 22.05 | 2 | 55.9 | 4.1 | 44.8 | 5.9 |
| 2 0 1 | 4.0110 | 22.14 | 2 | 130.0 | 22.0 | 67.2 | 13.1 |
| 0 2 1 | 3.8925 | 22.83 | 2 | 75.3 | 6.9 | 52.6 | 7.6 |
| 0 2 −1 | 3.8820 | 22.89 | 2 | 76.7 | 7.1 | 48.1 | 6.3 |
| 2 0 0 | 3.8768 | 22.92 | 2 | 68.9 | 5.8 | 21.4 | 1.2 |
| 0 0 4 | 3.7133 | 23.95 | 2 | 140.4 | 21.8 | 51.0 | 6.5 |
| 2 −1 1 | 3.5838 | 24.82 | 2 | 105.1 | 11.3 | 8.3 | 0.2 |
| 1 2 1 | 3.5811 | 24.84 | 2 | 182.8 | 34.2 | 27.1 | 1.7 |
| 1 2 0 | 3.5788 | 24.86 | 2 | 93.3 | 8.9 | 18.9 | 0.8 |
| 1 −2 1 | 3.5638 | 24.97 | 2 | 102.2 | 10.6 | 19.0 | 0.8 |
| 0 2 2 | 3.5484 | 25.08 | 2 | 74.9 | 5.6 | 17.3 | 0.7 |
| 2 0 −1 | 3.5360 | 25.17 | 2 | 159.0 | 25.2 | 5.9 | 0.1 |
| 0 2 −2 | 3.5326 | 25.19 | 2 | 69.7 | 4.8 | 20.2 | 0.9 |
| 2 0 3 | 3.5225 | 25.26 | 2 | 136.1 | 18.3 | 8.5 | 0.2 |
| 2 −1 0 | 3.4890 | 25.51 | 2 | 76.7 | 5.7 | 7.7 | 0.1 |
| 2 −1 2 | 3.4787 | 25.59 | 2 | 92.0 | 8.2 | 8.0 | 0.1 |
| −1 1 3 | 3.4091 | 26.12 | 2 | 129.6 | 15.5 | 6.2 | 0.1 |
| 1 1 4 | 3.4042 | 26.16 | 2 | 162.9 | 24.4 | 20.0 | 0.8 |
| 1 2 2 | 3.3915 | 26.26 | 2 | 169.7 | 26.3 | 25.6 | 1.4 |
| −1 2 1 | 3.3846 | 26.31 | 2 | 69.4 | 4.4 | 18.2 | 0.7 |
| 0 1 4 | 3.3791 | 26.35 | 2 | 75.4 | 5.1 | 4.1 | 0.0 |
| 1 −2 2 | 3.3699 | 26.43 | 2 | 131.6 | 15.6 | 14.1 | 0.4 |
| 2 1 −1 | 3.2397 | 27.51 | 2 | 73.4 | 4.4 | 9.8 | 0.2 |
| 2 1 3 | 3.2353 | 27.55 | 2 | 90.3 | 6.7 | 11.6 | 0.3 |
| 0 2 3 | 3.1325 | 28.47 | 2 | 243.0 | 45.3 | 32.0 | 1.8 |
| 2 0 −2 | 3.1236 | 28.55 | 2 | 308.7 | 72.7 | 42.8 | 3.3 |
| 0 2 −3 | 3.1163 | 28.62 | 2 | 274.1 | 57.1 | 31.9 | 1.8 |
| 2 0 4 | 3.1097 | 28.68 | 2 | 348.9 | 92.0 | 46.2 | 3.8 |
| 1 2 3 | 3.0865 | 28.90 | 2 | 93.9 | 6.6 | 15.4 | 0.4 |
| −1 2 2 | 3.0836 | 28.93 | 2 | 143.3 | 15.2 | 25.0 | 1.1 |
| 1 2 −2 | 3.0791 | 28.98 | 2 | 143.3 | 15.2 | 16.9 | 0.5 |
| 1 −2 3 | 3.0651 | 29.11 | 2 | 124.8 | 11.4 | 8.2 | 0.1 |
| 0 0 5 | 2.9706 | 30.06 | 2 | 248.9 | 42.4 | 56.7 | 5.2 |
| 2 1 −2 | 2.9126 | 30.67 | 2 | 118.3 | 9.2 | 16.9 | 0.4 |
| 2 1 4 | 2.9078 | 30.72 | 2 | 96.3 | 6.1 | 16.7 | 0.4 |
| 2 −1 4 | 2.8942 | 30.87 | 2 | 85.8 | 4.7 | 14.3 | 0.3 |
| 2 2 1 | 2.8488 | 31.38 | 2 | 315.5 | 62.1 | 48.4 | 3.5 |
| 2 −2 1 | 2.8354 | 31.53 | 2 | 322.6 | 64.3 | 53.1 | 4.2 |
| 2 −2 0 | 2.7887 | 32.07 | 2 | 92.7 | 5.1 | 29.1 | 1.2 |
| −1 2 3 | 2.7512 | 32.52 | 2 | 173.7 | 17.4 | 33.0 | 1.5 |
| 1 2 −3 | 2.7444 | 32.60 | 2 | 130.4 | 9.8 | 22.4 | 0.7 |
| 0 2 4 | 2.7373 | 32.69 | 2 | 173.9 | 17.3 | 22.9 | 0.7 |
| 2 0 −3 | 2.7311 | 32.76 | 2 | 157.8 | 14.1 | 23.1 | 0.7 |
| 0 2 −4 | 2.7229 | 32.87 | 2 | 125.1 | 8.8 | 20.0 | 0.6 |
| −2 2 1 | 2.6551 | 33.73 | 2 | 106.4 | 6.0 | 43.7 | 2.5 |
| 1 3 1 | 2.5413 | 35.29 | 2 | 138.9 | 9.3 | 13.7 | 0.2 |
| 1 −3 0 | 2.5348 | 35.38 | 2 | 121.7 | 7.1 | 2.8 | 0.0 |
| 3 1 2 | 2.5316 | 35.43 | 2 | 105.1 | 5.3 | 13.4 | 0.2 |
| 3 −1 1 | 2.5264 | 35.50 | 2 | 100.0 | 4.8 | 7.6 | 0.1 |
| 0 0 6 | 2.4755 | 36.26 | 2 | 168.5 | 12.9 | 38.8 | 1.7 |
| 2 2 4 | 2.4698 | 36.35 | 2 | 51.8 | 1.2 | 71.4 | 5.8 |
| 2 2 −2 | 2.4687 | 36.36 | 2 | 90.0 | 3.7 | 89.6 | 9.1 |
| −2 2 2 | 2.4679 | 36.37 | 2 | 104.8 | 5.0 | 84.0 | 8.0 |
| 2 −2 4 | 2.4531 | 36.60 | 2 | 91.7 | 3.7 | 87.1 | 8.5 |
| −1 2 4 | 2.4389 | 36.82 | 2 | 103.4 | 4.7 | 26.3 | 0.8 |
| 1 2 −4 | 2.4315 | 36.94 | 2 | 107.3 | 5.0 | 21.7 | 0.5 |
| 0 1 −6 | 2.3628 | 38.05 | 2 | 140.3 | 8.1 | 18.1 | 0.3 |
| 3 1 4 | 2.3344 | 38.54 | 2 | 112.8 | 5.1 | 53.2 | 2.9 |
| 1 −3 3 | 2.3321 | 38.57 | 2 | 145.7 | 8.4 | 12.0 | 0.1 |
| −2 2 3 | 2.2612 | 39.83 | 2 | 218.1 | 17.6 | 152.3 | 22.4 |
| 2 2 5 | 2.2608 | 39.84 | 2 | 185.4 | 12.7 | 148.3 | 21.2 |
| 2 2 −3 | 2.2597 | 39.86 | 2 | 213.4 | 16.8 | 146.5 | 20.7 |
| 2 −2 5 | 2.2460 | 40.12 | 2 | 166.2 | 10.1 | 145.5 | 20.2 |
| 3 2 1 | 2.2265 | 40.48 | 2 | 151.1 | 8.1 | 33.2 | 1.0 |
| 3 2 2 | 2.2262 | 40.49 | 2 | 114.4 | 4.7 | 21.8 | 0.4 |
| 3 −2 1 | 2.2178 | 40.65 | 2 | 124.9 | 5.5 | 24.0 | 0.5 |
| 1 3 4 | 2.1891 | 41.20 | 2 | 129.2 | 5.7 | 23.1 | 0.5 |
| −1 3 3 | 2.1874 | 41.24 | 2 | 114.7 | 4.5 | 16.7 | 0.3 |
| −3 1 2 | 2.1816 | 41.35 | 2 | 137.1 | 6.4 | 31.3 | 0.9 |
| 3 2 0 | 2.1783 | 41.42 | 2 | 120.0 | 4.9 | 19.6 | 0.3 |
| 1 2 6 | 2.1644 | 41.70 | 2 | 132.7 | 5.9 | 17.2 | 0.3 |
| 1 −2 6 | 2.1517 | 41.95 | 2 | 131.9 | 5.7 | 32.6 | 0.9 |
| 0 0 7 | 2.1219 | 42.57 | 2 | 365.6 | 42.6 | 220.1 | 41.5 |
| 1 1 7 | 2.1212 | 42.59 | 2 | 116.8 | 4.3 | 18.3 | 0.3 |
| 2 0 −5 | 2.1109 | 42.80 | 2 | 177.6 | 9.9 | 36.5 | 1.1 |
| 2 2 6 | 2.0566 | 43.99 | 2 | 125.8 | 4.7 | 48.5 | 1.9 |
| 2 2 −4 | 2.0556 | 44.02 | 2 | 134.6 | 5.4 | 47.1 | 1.8 |
| 2 −2 6 | 2.0440 | 44.28 | 2 | 152.3 | 6.8 | 51.2 | 2.1 |
| 2 1 7 | 2.0377 | 44.42 | 2 | 122.9 | 4.4 | 32.1 | 0.8 |
| 1 3 −4 | 2.0144 | 44.97 | 2 | 139.1 | 5.5 | 22.6 | 0.4 |
| 0 4 0 | 2.0138 | 44.98 | 2 | 367.7 | 38.1 | 243.9 | 46.3 |
| 4 0 2 | 2.0055 | 45.17 | 2 | 508.8 | 72.2 | 250.2 | 48.4 |
| 0 4 1 | 1.9970 | 45.38 | 2 | 234.6 | 15.2 | 101.9 | 8.0 |
| 0 4 −1 | 1.9941 | 45.45 | 2 | 182.3 | 9.1 | 70.6 | 3.8 |
| 4 0 1 | 1.9887 | 45.58 | 2 | 137.8 | 5.2 | 82.0 | 5.1 |
| 4 0 3 | 1.9863 | 45.64 | 2 | 46.7 | 0.6 | 76.9 | 4.5 |
| 3 2 5 | 1.9751 | 45.91 | 2 | 172.3 | 8.0 | 38.4 | 1.1 |
| 1 4 0 | 1.9506 | 46.52 | 2 | 129.3 | 4.4 | 42.3 | 1.3 |
| 1 −4 0 | 1.9476 | 46.59 | 2 | 143.5 | 5.4 | 26.2 | 0.5 |
| 1 2 7 | 1.9326 | 46.98 | 2 | 154.4 | 6.1 | 26.6 | 0.5 |
| 1 4 −1 | 1.9169 | 47.39 | 2 | 133.6 | 4.5 | 32.1 | 0.7 |
| 3 3 0 | 1.8650 | 48.79 | 2 | 139.4 | 4.6 | 45.3 | 1.4 |
| 2 −2 7 | 1.8584 | 48.98 | 2 | 151.5 | 5.3 | 35.1 | 0.8 |
| 0 0 8 | 1.8566 | 49.02 | 2 | 184.7 | 7.9 | 128.7 | 11.1 |
| 1 3 −5 | 1.8507 | 49.19 | 2 | 169.0 | 6.6 | 51.5 | 1.8 |
| 3 2 −3 | 1.8500 | 49.21 | 2 | 154.1 | 5.5 | 34.8 | 0.8 |
| 3 2 6 | 1.8485 | 49.25 | 2 | 138.2 | 4.4 | 34.0 | 0.8 |
| 3 3 −1 | 1.8087 | 50.41 | 2 | 152.6 | 5.1 | 32.4 | 0.7 |
| 1 4 4 | 1.7787 | 51.33 | 2 | 147.1 | 4.5 | 30.8 | 0.6 |
| 1 2 −7 | 1.7339 | 52.75 | 2 | 162.3 | 5.2 | 45.7 | 1.2 |
| 3 3 5 | 1.7338 | 52.75 | 2 | 168.9 | 5.6 | 23.4 | 0.3 |
| −3 3 2 | 1.7312 | 52.84 | 2 | 170.4 | 5.7 | 48.5 | 1.4 |
| 3 2 −4 | 1.7215 | 53.16 | 2 | 149.5 | 4.3 | 35.9 | 0.8 |
| −1 3 6 | 1.7051 | 53.71 | 2 | 156.7 | 4.6 | 39.4 | 0.9 |
| −2 2 6 | 1.7046 | 53.73 | 2 | 223.4 | 9.4 | 59.9 | 2.1 |
| 2 2 8 | 1.7021 | 53.82 | 2 | 163.8 | 5.0 | 47.5 | 1.3 |
| 2 2 −6 | 1.7013 | 53.84 | 2 | 163.6 | 5.0 | 45.1 | 1.2 |
| 3 1 8 | 1.6970 | 53.99 | 2 | 153.1 | 4.4 | 41.4 | 1.0 |
| 4 2 −1 | 1.6915 | 54.18 | 2 | 184.4 | 6.3 | 33.6 | 0.6 |
| 4 2 5 | 1.6896 | 54.25 | 2 | 185.5 | 6.3 | 39.5 | 0.9 |
| 4 −2 5 | 1.6815 | 54.53 | 2 | 211.5 | 8.1 | 41.8 | 1.0 |
| 0 0 9 | 1.6503 | 55.65 | 2 | 192.9 | 6.5 | 64.5 | 2.3 |
| 2 4 5 | 1.6237 | 56.64 | 2 | 189.2 | 6.0 | 33.9 | 0.6 |
| −2 4 3 | 1.6214 | 56.73 | 2 | 191.5 | 6.1 | 31.9 | 0.5 |
| 2 4 −3 | 1.6203 | 56.77 | 2 | 161.9 | 4.4 | 30.2 | 0.5 |
| −4 2 2 | 1.6179 | 56.86 | 2 | 196.0 | 6.4 | 29.6 | 0.5 |
| 2 −4 5 | 1.6128 | 57.06 | 2 | 169.4 | 4.7 | 35.3 | 0.7 |
| 4 0 8 | 1.5548 | 59.40 | 2 | 176.9 | 4.7 | 51.8 | 1.3 |
| 0 4 7 | 1.4646 | 63.46 | 2 | 277.3 | 10.0 | 188.4 | 15.9 |
| 4 0 −5 | 1.4609 | 63.65 | 2 | 294.0 | 11.1 | 187.7 | 15.7 |
| 0 4 −7 | 1.4568 | 63.84 | 2 | 285.4 | 10.4 | 207.6 | 19.1 |
| 4 0 9 | 1.4542 | 63.97 | 2 | 182.6 | 4.2 | 163.7 | 11.8 |
| 4 4 2 | 1.4244 | 65.48 | 2 | 223.1 | 6.0 | 190.6 | 15.6 |
| 4 4 3 | 1.4180 | 65.81 | 2 | 228.5 | 6.2 | 126.4 | 6.8 |
| 4 −4 2 | 1.4177 | 65.82 | 2 | 264.4 | 8.4 | 209.0 | 18.6 |
| 4 −4 1 | 1.4122 | 66.11 | 2 | 198.4 | 4.7 | 107.5 | 4.9 |
| 0 4 8 | 1.3687 | 68.50 | 2 | 186.4 | 3.8 | 142.8 | 8.2 |
| 4 0 −6 | 1.3656 | 68.68 | 2 | 176.2 | 3.4 | 135.7 | 7.4 |
| 0 4 −8 | 1.3614 | 68.92 | 2 | 145.6 | 2.3 | 120.9 | 5.8 |
| 4 0 10 | 1.3593 | 69.04 | 2 | 184.8 | 3.7 | 149.1 | 8.8 |

### Limits

As a test, six supercells were drawn from the harmonic phonons' own distribution of displacements, with zero-point motion. This is the rms force that the harmonic constants miss in them, as a share of the whole, at the first of 100, 300 and 600 K where it passes 40%. The test's supercell is smaller than the phonons', and has harmonic constants of its own. A large share need not shift an element's mean frequency much.

| T (K) | All atoms of S60 | F | Mg | K | Zn | Sn |
| --- | --- | --- | --- | --- | --- | --- |
| 300 | 35% | 34% | 29% | 44% | 29% | 38% |
| 600 | 49% | 48% | 43% | 60% | 38% | 47% |

Texture, absorption, anomalous scattering and diffuse scattering are left out. In S60 49% of the rms force at 600 K isn't harmonic, so its values at that temperature and above are rough. For K in S60 44% of the rms force isn't harmonic at 300 K, so that element's motion is rough from there. No separate long-range electric term is added to the phonons, so the splitting of longitudinal from transverse optical modes is missing at Γ and rough near it.

## Local structure and the atoms' vibrations of polymorph S60

The phonons here are calculated in the learned interatomic potential that was used for the structure search.

Total scattering and X-ray absorption fine structure see distances between atoms, blurred by vibration. Neighbours tend to move together, so the blur is less than their separate motions would give. For two atoms joined by the unit vector d, the mean square relative displacement is σ² = d·U₁·d + d·U₂·d − 2⟨(d·u₁)(d·u₂)⟩, where U is an atom's own mean square displacement and the last term is summed over all the phonons with their phases.

### Polymorph S60

The phonons are the learned potential's, from a supercell of 2700 atoms and a mesh of 8×8×4 wave vectors. Distances are those of its static structure, with no thermal expansion.

#### Near contacts

Each row is a set of contacts that symmetry makes equal, in the first shell of its two elements. Two elements are listed if their shortest distance is within 1.25 times the larger of their nearest-neighbour distances. A shell ends at the widest gap in their distances that begins within 1.35 times the shortest. σ² is in Å². The last column is the share of the two atoms' separate motion at 300 K that their moving together removes.

| Pair | Length (Å) | In the primitive cell | σ² at 20 K | σ² at 100 K | σ² at 200 K | σ² at 300 K | σ² at 450 K | σ² at 600 K | Correlation |
| --- | --- | --- | --- | --- | --- | --- | --- | --- | --- |
| Mg–F | 1.925 | 1 | 0.0033 | 0.0034 | 0.0038 | 0.0045 | 0.0058 | 0.0072 | 68% |
| Mg–F | 1.926 | 1 | 0.0033 | 0.0034 | 0.0037 | 0.0044 | 0.0056 | 0.0070 | 69% |
| Mg–F | 1.930 | 1 | 0.0034 | 0.0034 | 0.0038 | 0.0045 | 0.0058 | 0.0073 | 67% |
| Mg–F | 1.931 | 1 | 0.0033 | 0.0034 | 0.0038 | 0.0045 | 0.0058 | 0.0073 | 68% |
| Mg–F | 1.953 | 1 | 0.0035 | 0.0036 | 0.0041 | 0.0050 | 0.0065 | 0.0083 | 74% |
| Mg–F | 1.958 | 1 | 0.0039 | 0.0040 | 0.0045 | 0.0055 | 0.0072 | 0.0092 | 75% |
| Mg–F | 1.961 | 1 | 0.0036 | 0.0037 | 0.0042 | 0.0051 | 0.0067 | 0.0085 | 65% |
| Mg–F | 1.964 | 1 | 0.0036 | 0.0037 | 0.0042 | 0.0050 | 0.0065 | 0.0083 | 60% |
| Mg–F | 1.968 | 1 | 0.0037 | 0.0038 | 0.0043 | 0.0053 | 0.0069 | 0.0088 | 63% |
| Mg–F | 1.969 | 1 | 0.0036 | 0.0038 | 0.0044 | 0.0053 | 0.0070 | 0.0089 | 72% |
| Mg–F | 1.972 | 1 | 0.0040 | 0.0040 | 0.0046 | 0.0056 | 0.0075 | 0.0095 | 74% |
| Mg–F | 1.972 | 1 | 0.0037 | 0.0038 | 0.0043 | 0.0052 | 0.0068 | 0.0087 | 62% |
| Mg–F | 1.972 | 1 | 0.0036 | 0.0037 | 0.0043 | 0.0051 | 0.0068 | 0.0085 | 59% |
| Mg–F | 1.978 | 1 | 0.0038 | 0.0040 | 0.0046 | 0.0057 | 0.0075 | 0.0096 | 72% |
| Mg–F | 1.978 | 1 | 0.0037 | 0.0038 | 0.0044 | 0.0053 | 0.0070 | 0.0089 | 59% |
| Mg–F | 1.981 | 1 | 0.0038 | 0.0039 | 0.0046 | 0.0056 | 0.0075 | 0.0095 | 71% |
| Mg–F | 1.987 | 1 | 0.0039 | 0.0040 | 0.0047 | 0.0058 | 0.0077 | 0.0098 | 60% |
| Mg–F | 1.987 | 1 | 0.0038 | 0.0039 | 0.0045 | 0.0055 | 0.0073 | 0.0093 | 60% |
| Mg–F | 1.992 | 1 | 0.0039 | 0.0040 | 0.0047 | 0.0057 | 0.0076 | 0.0097 | 59% |
| Mg–F | 1.994 | 1 | 0.0039 | 0.0040 | 0.0046 | 0.0057 | 0.0075 | 0.0096 | 57% |
| Mg–F | 1.998 | 1 | 0.0039 | 0.0041 | 0.0048 | 0.0058 | 0.0078 | 0.0100 | 58% |
| Mg–F | 2.008 | 1 | 0.0042 | 0.0043 | 0.0051 | 0.0064 | 0.0086 | 0.0110 | 70% |
| Mg–F | 2.009 | 1 | 0.0042 | 0.0044 | 0.0052 | 0.0065 | 0.0087 | 0.0112 | 58% |
| Mg–F | 2.024 | 1 | 0.0045 | 0.0047 | 0.0057 | 0.0072 | 0.0099 | 0.0127 | 69% |
| K–F | 2.559 | 1 | 0.0055 | 0.0063 | 0.0090 | 0.0122 | 0.0175 | 0.0229 | 58% |
| K–F | 2.576 | 1 | 0.0058 | 0.0068 | 0.0098 | 0.0135 | 0.0194 | 0.0255 | 61% |
| K–F | 2.581 | 1 | 0.0060 | 0.0073 | 0.0109 | 0.0152 | 0.0220 | 0.0289 | 59% |
| K–F | 2.585 | 1 | 0.0060 | 0.0072 | 0.0108 | 0.0150 | 0.0216 | 0.0284 | 63% |
| K–F | 2.598 | 1 | 0.0067 | 0.0087 | 0.0137 | 0.0193 | 0.0281 | 0.0371 | 68% |
| K–F | 2.600 | 1 | 0.0065 | 0.0075 | 0.0110 | 0.0153 | 0.0220 | 0.0290 | 65% |
| K–F | 2.602 | 1 | 0.0063 | 0.0077 | 0.0117 | 0.0164 | 0.0237 | 0.0312 | 64% |
| K–F | 2.621 | 1 | 0.0071 | 0.0087 | 0.0134 | 0.0188 | 0.0273 | 0.0361 | 71% |
| K–F | 2.634 | 1 | 0.0069 | 0.0087 | 0.0135 | 0.0190 | 0.0276 | 0.0364 | 52% |
| K–F | 2.655 | 1 | 0.0075 | 0.0094 | 0.0146 | 0.0207 | 0.0302 | 0.0398 | 69% |
| K–F | 2.658 | 1 | 0.0069 | 0.0085 | 0.0130 | 0.0183 | 0.0266 | 0.0350 | 46% |
| K–F | 2.664 | 1 | 0.0068 | 0.0087 | 0.0136 | 0.0192 | 0.0280 | 0.0369 | 51% |
| K–F | 2.670 | 1 | 0.0073 | 0.0093 | 0.0145 | 0.0205 | 0.0299 | 0.0394 | 47% |
| K–F | 2.672 | 1 | 0.0070 | 0.0087 | 0.0134 | 0.0189 | 0.0275 | 0.0362 | 48% |
| K–F | 2.677 | 1 | 0.0072 | 0.0090 | 0.0139 | 0.0196 | 0.0286 | 0.0377 | 49% |
| K–F | 2.677 | 1 | 0.0067 | 0.0092 | 0.0148 | 0.0210 | 0.0306 | 0.0404 | 33% |
| K–F | 2.678 | 1 | 0.0071 | 0.0089 | 0.0137 | 0.0193 | 0.0281 | 0.0370 | 44% |
| K–F | 2.719 | 1 | 0.0070 | 0.0087 | 0.0134 | 0.0189 | 0.0274 | 0.0362 | 30% |
| K–F | 2.722 | 1 | 0.0073 | 0.0090 | 0.0140 | 0.0198 | 0.0288 | 0.0380 | 33% |
| K–F | 2.731 | 1 | 0.0073 | 0.0090 | 0.0141 | 0.0198 | 0.0289 | 0.0381 | 36% |
| K–F | 2.733 | 1 | 0.0078 | 0.0101 | 0.0160 | 0.0227 | 0.0333 | 0.0439 | 34% |
| K–F | 2.734 | 1 | 0.0074 | 0.0092 | 0.0142 | 0.0201 | 0.0293 | 0.0386 | 30% |
| K–F | 2.735 | 1 | 0.0079 | 0.0106 | 0.0171 | 0.0244 | 0.0357 | 0.0472 | 33% |
| K–F | 2.736 | 1 | 0.0075 | 0.0095 | 0.0148 | 0.0210 | 0.0307 | 0.0405 | 38% |
| K–F | 2.738 | 1 | 0.0074 | 0.0092 | 0.0144 | 0.0203 | 0.0296 | 0.0391 | 36% |
| K–F | 2.740 | 1 | 0.0072 | 0.0091 | 0.0141 | 0.0199 | 0.0290 | 0.0382 | 32% |
| K–F | 2.743 | 1 | 0.0075 | 0.0095 | 0.0148 | 0.0210 | 0.0306 | 0.0404 | 36% |
| K–F | 2.745 | 1 | 0.0075 | 0.0094 | 0.0147 | 0.0208 | 0.0303 | 0.0400 | 36% |
| K–F | 2.745 | 1 | 0.0075 | 0.0094 | 0.0147 | 0.0207 | 0.0302 | 0.0399 | 34% |
| K–F | 2.746 | 1 | 0.0075 | 0.0095 | 0.0149 | 0.0210 | 0.0307 | 0.0405 | 33% |
| K–F | 2.747 | 1 | 0.0082 | 0.0107 | 0.0172 | 0.0246 | 0.0360 | 0.0476 | 36% |
| K–F | 2.751 | 1 | 0.0074 | 0.0094 | 0.0147 | 0.0209 | 0.0304 | 0.0402 | 26% |
| K–F | 2.751 | 1 | 0.0072 | 0.0089 | 0.0137 | 0.0193 | 0.0281 | 0.0370 | 33% |
| K–F | 2.752 | 1 | 0.0084 | 0.0116 | 0.0190 | 0.0273 | 0.0401 | 0.0530 | 35% |
| K–F | 2.753 | 1 | 0.0075 | 0.0096 | 0.0152 | 0.0215 | 0.0314 | 0.0415 | 33% |
| K–F | 2.755 | 1 | 0.0083 | 0.0108 | 0.0174 | 0.0248 | 0.0364 | 0.0481 | 28% |
| K–F | 2.761 | 1 | 0.0086 | 0.0113 | 0.0183 | 0.0262 | 0.0384 | 0.0508 | 27% |
| K–F | 2.763 | 1 | 0.0077 | 0.0098 | 0.0155 | 0.0220 | 0.0322 | 0.0425 | 32% |
| K–F | 2.764 | 1 | 0.0077 | 0.0099 | 0.0157 | 0.0223 | 0.0326 | 0.0431 | 32% |
| K–F | 2.765 | 1 | 0.0073 | 0.0090 | 0.0140 | 0.0198 | 0.0288 | 0.0380 | 32% |
| K–F | 2.767 | 1 | 0.0074 | 0.0096 | 0.0152 | 0.0215 | 0.0314 | 0.0414 | 23% |
| K–F | 2.767 | 1 | 0.0080 | 0.0105 | 0.0169 | 0.0241 | 0.0352 | 0.0466 | 28% |
| K–F | 2.767 | 1 | 0.0074 | 0.0091 | 0.0142 | 0.0201 | 0.0292 | 0.0386 | 33% |
| K–F | 2.769 | 1 | 0.0082 | 0.0110 | 0.0178 | 0.0254 | 0.0372 | 0.0492 | 33% |
| K–F | 2.771 | 1 | 0.0084 | 0.0111 | 0.0179 | 0.0256 | 0.0376 | 0.0497 | 25% |
| K–F | 2.771 | 1 | 0.0074 | 0.0092 | 0.0143 | 0.0202 | 0.0295 | 0.0389 | 33% |
| K–F | 2.774 | 1 | 0.0089 | 0.0127 | 0.0213 | 0.0307 | 0.0452 | 0.0598 | 28% |
| K–F | 2.774 | 1 | 0.0078 | 0.0100 | 0.0159 | 0.0226 | 0.0331 | 0.0437 | 33% |
| K–F | 2.775 | 1 | 0.0088 | 0.0118 | 0.0194 | 0.0279 | 0.0410 | 0.0542 | 26% |
| K–F | 2.776 | 1 | 0.0076 | 0.0097 | 0.0153 | 0.0217 | 0.0316 | 0.0418 | 30% |
| K–F | 2.777 | 1 | 0.0077 | 0.0123 | 0.0209 | 0.0301 | 0.0443 | 0.0586 | 29% |
| K–F | 2.777 | 1 | 0.0088 | 0.0128 | 0.0215 | 0.0310 | 0.0457 | 0.0605 | 26% |
| K–F | 2.781 | 1 | 0.0076 | 0.0099 | 0.0157 | 0.0223 | 0.0326 | 0.0431 | 28% |
| K–F | 2.782 | 1 | 0.0086 | 0.0114 | 0.0186 | 0.0267 | 0.0392 | 0.0518 | 24% |
| K–F | 2.784 | 1 | 0.0077 | 0.0100 | 0.0159 | 0.0226 | 0.0331 | 0.0437 | 22% |
| K–F | 2.784 | 1 | 0.0073 | 0.0092 | 0.0144 | 0.0203 | 0.0296 | 0.0391 | 30% |
| K–F | 2.788 | 1 | 0.0077 | 0.0099 | 0.0157 | 0.0224 | 0.0327 | 0.0432 | 23% |
| K–F | 2.788 | 1 | 0.0077 | 0.0097 | 0.0153 | 0.0218 | 0.0318 | 0.0420 | 31% |
| K–F | 2.789 | 1 | 0.0088 | 0.0120 | 0.0198 | 0.0284 | 0.0417 | 0.0553 | 23% |
| K–F | 2.790 | 1 | 0.0077 | 0.0101 | 0.0161 | 0.0229 | 0.0335 | 0.0442 | 28% |
| K–F | 2.793 | 1 | 0.0102 | 0.0173 | 0.0305 | 0.0444 | 0.0658 | 0.0873 | 27% |
| K–F | 2.795 | 1 | 0.0076 | 0.0097 | 0.0153 | 0.0216 | 0.0316 | 0.0417 | 29% |
| K–F | 2.798 | 1 | 0.0100 | 0.0146 | 0.0249 | 0.0361 | 0.0533 | 0.0706 | 46% |
| K–F | 2.798 | 1 | 0.0076 | 0.0096 | 0.0151 | 0.0215 | 0.0313 | 0.0414 | 30% |
| K–F | 2.798 | 1 | 0.0076 | 0.0096 | 0.0151 | 0.0214 | 0.0312 | 0.0412 | 30% |
| K–F | 2.799 | 1 | 0.0106 | 0.0165 | 0.0286 | 0.0416 | 0.0616 | 0.0817 | 51% |
| K–F | 2.799 | 1 | 0.0086 | 0.0115 | 0.0187 | 0.0268 | 0.0393 | 0.0520 | 22% |
| K–F | 2.800 | 1 | 0.0076 | 0.0097 | 0.0152 | 0.0216 | 0.0315 | 0.0416 | 27% |
| K–F | 2.801 | 1 | 0.0088 | 0.0118 | 0.0193 | 0.0277 | 0.0408 | 0.0539 | 22% |
| K–F | 2.801 | 1 | 0.0077 | 0.0102 | 0.0163 | 0.0232 | 0.0339 | 0.0449 | 26% |
| K–F | 2.801 | 1 | 0.0077 | 0.0097 | 0.0153 | 0.0218 | 0.0318 | 0.0420 | 29% |
| K–F | 2.801 | 1 | 0.0076 | 0.0096 | 0.0150 | 0.0213 | 0.0311 | 0.0411 | 28% |
| K–F | 2.802 | 1 | 0.0076 | 0.0097 | 0.0152 | 0.0216 | 0.0315 | 0.0416 | 27% |
| K–F | 2.810 | 1 | 0.0087 | 0.0116 | 0.0190 | 0.0272 | 0.0399 | 0.0528 | 21% |
| K–F | 2.810 | 1 | 0.0091 | 0.0127 | 0.0211 | 0.0304 | 0.0448 | 0.0593 | 20% |
| K–F | 2.811 | 1 | 0.0079 | 0.0124 | 0.0210 | 0.0303 | 0.0446 | 0.0591 | 17% |
| K–F | 2.813 | 1 | 0.0092 | 0.0174 | 0.0311 | 0.0454 | 0.0673 | 0.0893 | 24% |
| K–F | 2.814 | 1 | 0.0076 | 0.0097 | 0.0154 | 0.0218 | 0.0319 | 0.0421 | 26% |
| K–F | 2.815 | 1 | 0.0077 | 0.0100 | 0.0158 | 0.0225 | 0.0329 | 0.0435 | 26% |
| K–F | 2.819 | 1 | 0.0078 | 0.0106 | 0.0172 | 0.0246 | 0.0361 | 0.0477 | 16% |
| K–F | 2.824 | 1 | 0.0099 | 0.0152 | 0.0262 | 0.0380 | 0.0562 | 0.0745 | 24% |
| K–F | 2.825 | 1 | 0.0079 | 0.0103 | 0.0165 | 0.0235 | 0.0344 | 0.0455 | 17% |
| K–F | 2.826 | 1 | 0.0094 | 0.0130 | 0.0218 | 0.0314 | 0.0462 | 0.0612 | 17% |
| K–F | 2.829 | 1 | 0.0077 | 0.0101 | 0.0161 | 0.0228 | 0.0334 | 0.0441 | 26% |
| K–F | 2.830 | 1 | 0.0093 | 0.0166 | 0.0294 | 0.0429 | 0.0636 | 0.0844 | 25% |
| K–F | 2.840 | 1 | 0.0082 | 0.0110 | 0.0179 | 0.0256 | 0.0376 | 0.0497 | 21% |
| K–F | 2.840 | 1 | 0.0095 | 0.0145 | 0.0247 | 0.0358 | 0.0528 | 0.0700 | 22% |
| K–F | 2.849 | 1 | 0.0079 | 0.0106 | 0.0171 | 0.0244 | 0.0358 | 0.0473 | 14% |
| K–F | 2.850 | 1 | 0.0097 | 0.0146 | 0.0250 | 0.0362 | 0.0534 | 0.0708 | 35% |
| K–F | 2.852 | 1 | 0.0099 | 0.0152 | 0.0261 | 0.0379 | 0.0560 | 0.0743 | 29% |
| K–F | 2.853 | 1 | 0.0081 | 0.0109 | 0.0176 | 0.0251 | 0.0368 | 0.0487 | 13% |
| K–F | 2.854 | 1 | 0.0103 | 0.0167 | 0.0291 | 0.0424 | 0.0627 | 0.0832 | 16% |
| K–F | 2.856 | 1 | 0.0080 | 0.0107 | 0.0172 | 0.0246 | 0.0360 | 0.0476 | 12% |
| K–F | 2.857 | 1 | 0.0094 | 0.0157 | 0.0274 | 0.0399 | 0.0589 | 0.0782 | 8% |
| K–F | 2.858 | 1 | 0.0097 | 0.0139 | 0.0236 | 0.0342 | 0.0504 | 0.0667 | 12% |
| K–F | 2.880 | 1 | 0.0084 | 0.0117 | 0.0193 | 0.0276 | 0.0406 | 0.0537 | 17% |
| K–F | 2.894 | 1 | 0.0100 | 0.0148 | 0.0254 | 0.0368 | 0.0543 | 0.0720 | 6% |
| K–F | 2.896 | 1 | 0.0112 | 0.0188 | 0.0333 | 0.0487 | 0.0723 | 0.0959 | 13% |
| K–F | 2.903 | 1 | 0.0090 | 0.0126 | 0.0210 | 0.0302 | 0.0445 | 0.0589 | 15% |
| K–F | 2.914 | 1 | 0.0081 | 0.0110 | 0.0179 | 0.0256 | 0.0375 | 0.0496 | 8% |
| K–F | 2.915 | 1 | 0.0119 | 0.0215 | 0.0386 | 0.0567 | 0.0841 | 0.1117 | 29% |
| K–F | 2.930 | 1 | 0.0098 | 0.0144 | 0.0246 | 0.0356 | 0.0526 | 0.0697 | 3% |
| K–F | 2.936 | 1 | 0.0107 | 0.0163 | 0.0283 | 0.0412 | 0.0610 | 0.0809 | 1% |
| K–F | 2.942 | 1 | 0.0094 | 0.0168 | 0.0297 | 0.0433 | 0.0641 | 0.0850 | 6% |
| K–F | 2.943 | 1 | 0.0084 | 0.0116 | 0.0191 | 0.0273 | 0.0402 | 0.0531 | 5% |
| K–F | 2.948 | 1 | 0.0089 | 0.0127 | 0.0212 | 0.0305 | 0.0449 | 0.0594 | 11% |
| K–F | 2.956 | 1 | 0.0084 | 0.0121 | 0.0201 | 0.0289 | 0.0425 | 0.0562 | 3% |
| K–F | 2.959 | 1 | 0.0103 | 0.0157 | 0.0271 | 0.0394 | 0.0583 | 0.0773 | −1% |
| K–F | 2.973 | 1 | 0.0083 | 0.0119 | 0.0198 | 0.0284 | 0.0417 | 0.0552 | 1% |
| K–F | 2.990 | 1 | 0.0105 | 0.0167 | 0.0290 | 0.0422 | 0.0625 | 0.0829 | 6% |
| K–F | 3.065 | 1 | 0.0139 | 0.0350 | 0.0662 | 0.0980 | 0.1462 | 0.1945 | −20% |
| K–F | 3.088 | 1 | 0.0128 | 0.0249 | 0.0454 | 0.0668 | 0.0994 | 0.1321 | −8% |
| K–F | 3.175 | 1 | 0.0145 | 0.0386 | 0.0734 | 0.1089 | 0.1625 | 0.2162 | −26% |
| K–F | 3.194 | 1 | 0.0141 | 0.0280 | 0.0516 | 0.0761 | 0.1133 | 0.1506 | 1% |
| K–F | 3.212 | 1 | 0.0122 | 0.0240 | 0.0437 | 0.0643 | 0.0956 | 0.1270 | −7% |
| K–F | 3.318 | 1 | 0.0122 | 0.0246 | 0.0448 | 0.0660 | 0.0981 | 0.1304 | −14% |
| Zn–F | 1.993 | 1 | 0.0029 | 0.0031 | 0.0038 | 0.0047 | 0.0064 | 0.0081 | 62% |
| Zn–F | 1.995 | 1 | 0.0034 | 0.0035 | 0.0042 | 0.0054 | 0.0073 | 0.0094 | 79% |
| Zn–F | 1.996 | 1 | 0.0033 | 0.0034 | 0.0040 | 0.0051 | 0.0069 | 0.0089 | 76% |
| Zn–F | 2.001 | 1 | 0.0030 | 0.0032 | 0.0039 | 0.0049 | 0.0067 | 0.0086 | 66% |
| Zn–F | 2.006 | 1 | 0.0031 | 0.0032 | 0.0040 | 0.0050 | 0.0068 | 0.0087 | 60% |
| Zn–F | 2.009 | 1 | 0.0031 | 0.0033 | 0.0041 | 0.0052 | 0.0071 | 0.0091 | 63% |
| Zn–F | 2.010 | 1 | 0.0031 | 0.0033 | 0.0040 | 0.0051 | 0.0069 | 0.0089 | 62% |
| Zn–F | 2.012 | 1 | 0.0030 | 0.0032 | 0.0039 | 0.0049 | 0.0067 | 0.0086 | 60% |
| Zn–F | 2.019 | 1 | 0.0032 | 0.0035 | 0.0044 | 0.0056 | 0.0076 | 0.0098 | 71% |
| Zn–F | 2.019 | 1 | 0.0032 | 0.0034 | 0.0042 | 0.0053 | 0.0073 | 0.0094 | 60% |
| Zn–F | 2.020 | 1 | 0.0031 | 0.0033 | 0.0041 | 0.0051 | 0.0070 | 0.0090 | 59% |
| Zn–F | 2.023 | 1 | 0.0031 | 0.0033 | 0.0041 | 0.0053 | 0.0072 | 0.0092 | 61% |
| Zn–F | 2.027 | 1 | 0.0033 | 0.0035 | 0.0044 | 0.0057 | 0.0078 | 0.0101 | 60% |
| Zn–F | 2.035 | 1 | 0.0032 | 0.0035 | 0.0043 | 0.0055 | 0.0076 | 0.0098 | 59% |
| Zn–F | 2.042 | 1 | 0.0037 | 0.0040 | 0.0051 | 0.0067 | 0.0093 | 0.0121 | 67% |
| Zn–F | 2.045 | 1 | 0.0034 | 0.0038 | 0.0049 | 0.0064 | 0.0089 | 0.0115 | 67% |
| Zn–F | 2.060 | 1 | 0.0035 | 0.0039 | 0.0051 | 0.0067 | 0.0093 | 0.0121 | 55% |
| Zn–F | 2.208 | 1 | 0.0059 | 0.0084 | 0.0136 | 0.0194 | 0.0284 | 0.0375 | 25% |
| Sn–F | 2.012 | 1 | 0.0022 | 0.0023 | 0.0025 | 0.0029 | 0.0037 | 0.0047 | 90% |
| Sn–F | 2.016 | 1 | 0.0022 | 0.0022 | 0.0025 | 0.0029 | 0.0037 | 0.0047 | 93% |
| Sn–F | 2.027 | 1 | 0.0023 | 0.0024 | 0.0027 | 0.0032 | 0.0042 | 0.0053 | 96% |
| Sn–F | 2.040 | 1 | 0.0024 | 0.0025 | 0.0028 | 0.0034 | 0.0045 | 0.0057 | 92% |
| Sn–F | 2.057 | 1 | 0.0026 | 0.0027 | 0.0031 | 0.0038 | 0.0050 | 0.0064 | 93% |
| Sn–F | 2.066 | 1 | 0.0027 | 0.0027 | 0.0032 | 0.0039 | 0.0052 | 0.0066 | 91% |
| Sn–F | 2.069 | 1 | 0.0026 | 0.0027 | 0.0031 | 0.0038 | 0.0051 | 0.0065 | 91% |
| Sn–F | 2.071 | 1 | 0.0027 | 0.0028 | 0.0032 | 0.0039 | 0.0053 | 0.0067 | 93% |
| Sn–F | 2.077 | 1 | 0.0026 | 0.0027 | 0.0031 | 0.0037 | 0.0050 | 0.0063 | 93% |
| Sn–F | 2.102 | 1 | 0.0027 | 0.0029 | 0.0034 | 0.0042 | 0.0057 | 0.0073 | 86% |
| Sn–F | 2.127 | 1 | 0.0026 | 0.0028 | 0.0034 | 0.0042 | 0.0057 | 0.0073 | 74% |
| Sn–F | 2.138 | 1 | 0.0027 | 0.0028 | 0.0035 | 0.0044 | 0.0060 | 0.0077 | 74% |
| Sn–F | 2.161 | 1 | 0.0034 | 0.0038 | 0.0049 | 0.0065 | 0.0091 | 0.0119 | 83% |
| Sn–F | 2.163 | 1 | 0.0028 | 0.0030 | 0.0038 | 0.0049 | 0.0068 | 0.0087 | 67% |
| Sn–F | 2.165 | 1 | 0.0038 | 0.0042 | 0.0057 | 0.0077 | 0.0108 | 0.0141 | 67% |
| Sn–F | 2.176 | 1 | 0.0028 | 0.0031 | 0.0040 | 0.0052 | 0.0072 | 0.0092 | 68% |
| Sn–F | 2.239 | 1 | 0.0045 | 0.0058 | 0.0087 | 0.0120 | 0.0174 | 0.0229 | 64% |

Where a shell is narrow, a measurement sees its thermal σ² and the static variance of its lengths added together. By kind, and split at any gap of over 0.2 Å, these are:

| Pair | Contacts in the primitive cell | Mean length (Å) | Static variance (Å²) | Thermal σ² at 20 K (Å²) | At 300 K | Range of lengths (Å) | Range of σ² at 300 K |
| --- | --- | --- | --- | --- | --- | --- | --- |
| Mg–F | 24 | 1.972 | 0.0007 | 0.0037 | 0.0054 | 1.925 to 2.024 | 0.0044 to 0.0072 |
| K–F | 116 | 2.803 | 0.0155 | 0.0084 | 0.0289 | 2.559 to 3.318 | 0.0122 to 0.1089 |
| Zn–F | 18 | 2.029 | 0.0022 | 0.0034 | 0.0062 | 1.993 to 2.208 | 0.0047 to 0.0194 |
| Sn–F | 17 | 2.100 | 0.0040 | 0.0028 | 0.0047 | 2.012 to 2.239 | 0.0029 to 0.0120 |

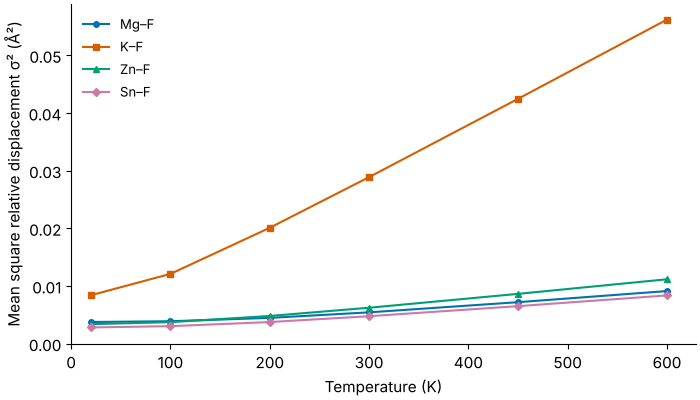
The mean σ² of each kind of near contact in S60. A stiff bond has a small value that rises slowly.

#### Pair distribution

Every pair within 13.5 Å adds a Gaussian of variance σ² at its distance. With ρᵢⱼ(r) the pairs of two elements per Å and per atom, each counted from both of its atoms, ρ the atoms per Å³ and w an element's weight, G(r) = Σ wᵢ·wⱼ·ρᵢⱼ(r)/(⟨w⟩²·r) − 4πr·ρ. Here ρ = 1/15.783. For X-rays w is taken as the atomic number, and for neutrons it is the natural element's scattering length in pymatgen's table. At 300 K, in 1/Å²:

| r (Å) | X-rays | neutrons |
| --- | --- | --- |
| 1.20 | −0.96 | −0.96 |
| 1.30 | −1.04 | −1.04 |
| 1.40 | −1.11 | −1.11 |
| 1.50 | −1.19 | −1.19 |
| 1.60 | −1.27 | −1.27 |
| 1.70 | −1.35 | −1.35 |
| 1.80 | −1.33 | −1.21 |
| 1.90 | −0.25 | 0.67 |
| 2.00 | 2.39 | 3.21 |
| 2.10 | 1.54 | 1.25 |
| 2.20 | −0.60 | −0.88 |
| 2.30 | −1.46 | −1.54 |
| 2.40 | −1.50 | −1.49 |
| 2.50 | −1.03 | −0.75 |
| 2.60 | −0.10 | 0.96 |
| 2.70 | 0.89 | 3.21 |
| 2.80 | 1.17 | 4.22 |
| 2.90 | 0.40 | 2.82 |
| 3.00 | −0.71 | 0.53 |
| 3.10 | −1.41 | −0.95 |
| 3.20 | −1.38 | −1.44 |
| 3.30 | −0.51 | −1.25 |
| 3.40 | 0.49 | −0.91 |
| 3.50 | 0.51 | −1.05 |
| 3.60 | −0.06 | −1.46 |
| 3.70 | −0.18 | −1.55 |
| 3.80 | 0.25 | −1.13 |
| 3.90 | 1.15 | −0.20 |
| 4.00 | 1.70 | 0.35 |
| 4.10 | 0.89 | −0.27 |
| 4.20 | 0.05 | −0.73 |
| 4.30 | 0.16 | −0.19 |
| 4.40 | 0.69 | 0.83 |
| 4.50 | 0.85 | 1.33 |
| 4.60 | 0.68 | 1.32 |
| 4.70 | 0.72 | 1.63 |
| 4.80 | 0.83 | 2.14 |
| 4.90 | 0.47 | 1.98 |
| 5.00 | −0.37 | 0.96 |
| 5.10 | −1.20 | −0.28 |
| 5.20 | −1.71 | −1.14 |
| 5.30 | −1.88 | −1.51 |
| 5.40 | −1.70 | −1.41 |
| 5.50 | −1.09 | −0.85 |
| 5.60 | −0.37 | −0.18 |
| 5.70 | −0.28 | −0.05 |
| 5.80 | −0.49 | −0.13 |
| 5.90 | −0.23 | 0.26 |
| 6.00 | 0.00 | 0.60 |
| 6.10 | −0.14 | 0.50 |
| 6.20 | −0.05 | 0.67 |
| 6.30 | 0.31 | 0.97 |
| 6.40 | 0.72 | 0.77 |
| 6.50 | 1.20 | 0.18 |
| 6.60 | 1.42 | −0.42 |
| 6.70 | 1.02 | −0.95 |
| 6.80 | 0.39 | −1.27 |
| 6.90 | −0.05 | −1.27 |
| 7.00 | −0.14 | −0.86 |
| 7.10 | 0.40 | 0.18 |
| 7.20 | 1.18 | 1.36 |
| 7.30 | 1.39 | 1.97 |
| 7.40 | 1.07 | 1.99 |
| 7.50 | 0.45 | 1.35 |
| 7.60 | −0.39 | 0.10 |
| 7.70 | −1.11 | −1.16 |
| 7.80 | −1.35 | −1.83 |
| 7.90 | −0.96 | −1.67 |
| 8.00 | −0.50 | −1.07 |

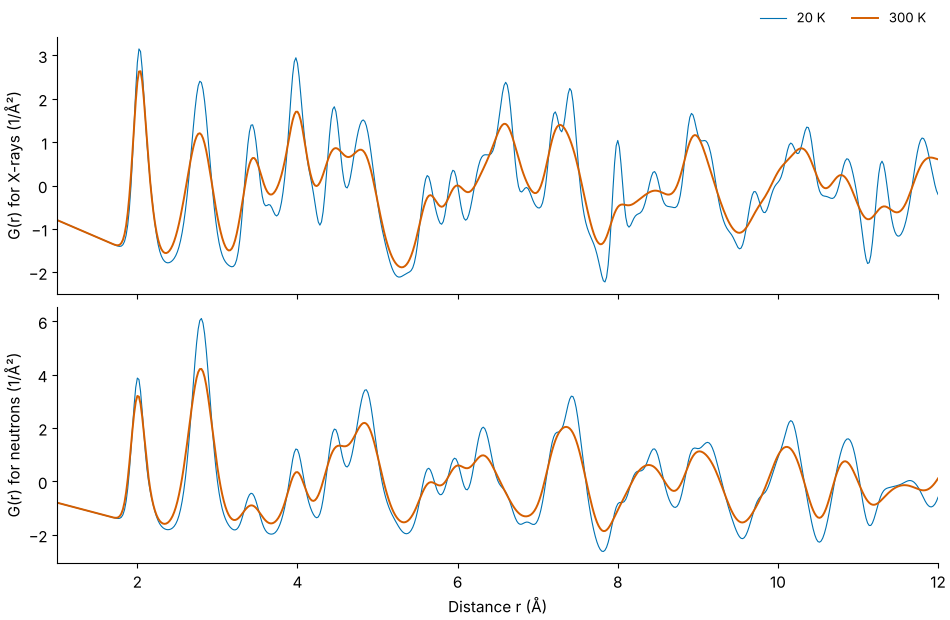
The reduced pair distribution function of S60 at 20 and 300 K, weighted for X-rays and for neutrons. The peaks' widths come from harmonic vibration alone, with no instrument's blur.

#### Kinetic energies and isotopes

An atom's kinetic energy K is half of its share of every mode's energy, and its mean force constant is its mass times its mean square angular frequency. K exceeds the classical 3kT/2 by an amount that, when hot, goes as the force constant over the mass, so among one element's sites the stiffest draws the heavy isotopes most. Modes too soft to count elsewhere are given their classical energy here. For a nominal isotope one unit heavier than the element's mean mass m, whether or not it has one, ln β = (K/kT − 3/2)/(m + 1), to first order in the mass. For the first site below at 300 K that is (45.253/25.852 − 1.5)/(19.00 + 1) = 12.52×10⁻³. Between two phases at equilibrium the difference of their 1000 ln β is the vibrational part of the fractionation, per thousand. In the heaviest elements the nucleus's size matters more.

| Element | Atoms | Nearest neighbour (Å) | K at 20 K (meV) | K at 300 K | K at 600 K | Force constant (N/m) | 1000 ln β at 300 K | At 600 K |
| --- | --- | --- | --- | --- | --- | --- | --- | --- |
| F | 1 | 2.008 | 25.628 | 45.253 | 80.921 | 103 | 12.52 | 3.25 |
| F | 1 | 2.019 | 24.709 | 44.767 | 80.671 | 95 | 11.58 | 3.01 |
| F | 1 | 2.057 | 22.141 | 44.091 | 80.316 | 84 | 10.28 | 2.67 |
| F | 1 | 2.165 | 23.112 | 43.797 | 80.138 | 79 | 9.71 | 2.50 |
| F | 1 | 1.930 | 23.803 | 44.953 | 80.796 | 99 | 11.94 | 3.13 |
| F | 1 | 1.961 | 24.750 | 45.137 | 80.887 | 102 | 12.30 | 3.22 |
| F | 1 | 2.009 | 24.004 | 44.455 | 80.501 | 90 | 10.98 | 2.85 |
| F | 1 | 1.931 | 25.460 | 45.586 | 81.135 | 110 | 13.17 | 3.46 |
| F | 1 | 1.926 | 26.233 | 45.873 | 81.284 | 114 | 13.72 | 3.61 |
| F | 1 | 1.925 | 24.025 | 45.033 | 80.841 | 101 | 12.10 | 3.18 |
| F | 1 | 1.987 | 24.199 | 44.659 | 80.616 | 94 | 11.38 | 2.96 |
| F | 1 | 1.968 | 25.535 | 45.417 | 81.030 | 106 | 12.84 | 3.36 |
| F | 1 | 1.972 | 20.683 | 43.047 | 79.754 | 67 | 8.26 | 2.13 |
| F | 1 | 2.042 | 23.221 | 43.884 | 80.183 | 80 | 9.88 | 2.54 |
| F | 1 | 2.077 | 21.206 | 43.605 | 80.055 | 76 | 9.34 | 2.42 |
| F | 1 | 2.040 | 21.443 | 43.986 | 80.273 | 83 | 10.07 | 2.63 |
| F | 1 | 2.024 | 23.463 | 44.190 | 80.350 | 85 | 10.47 | 2.70 |
| F | 1 | 1.958 | 20.699 | 43.063 | 79.764 | 67 | 8.29 | 2.14 |
| F | 1 | 2.016 | 23.847 | 45.125 | 80.891 | 102 | 12.28 | 3.23 |
| F | 1 | 2.069 | 22.700 | 44.096 | 80.312 | 84 | 10.29 | 2.67 |
| F | 1 | 2.027 | 22.792 | 44.551 | 80.574 | 92 | 11.17 | 2.92 |
| F | 1 | 2.012 | 24.603 | 45.179 | 80.912 | 103 | 12.38 | 3.25 |
| F | 1 | 2.066 | 20.806 | 43.477 | 79.990 | 74 | 9.09 | 2.35 |
| F | 1 | 2.071 | 22.360 | 43.960 | 80.239 | 82 | 10.02 | 2.59 |
| F | 1 | 1.953 | 26.574 | 45.859 | 81.272 | 114 | 13.70 | 3.59 |
| F | 1 | 1.995 | 20.767 | 43.068 | 79.764 | 67 | 8.30 | 2.14 |
| F | 1 | 1.978 | 26.270 | 45.561 | 81.100 | 108 | 13.12 | 3.43 |
| F | 1 | 1.996 | 20.559 | 43.084 | 79.776 | 68 | 8.33 | 2.15 |
| F | 1 | 1.987 | 25.438 | 45.075 | 80.832 | 100 | 12.18 | 3.17 |
| F | 1 | 1.998 | 25.422 | 45.084 | 80.838 | 100 | 12.20 | 3.17 |
| F | 1 | 1.992 | 25.590 | 45.202 | 80.904 | 102 | 12.43 | 3.24 |
| F | 1 | 1.972 | 25.891 | 45.383 | 81.004 | 105 | 12.78 | 3.34 |
| F | 1 | 1.972 | 25.609 | 45.270 | 80.945 | 104 | 12.56 | 3.28 |
| F | 1 | 1.964 | 26.034 | 45.515 | 81.080 | 108 | 13.03 | 3.41 |
| F | 1 | 1.978 | 26.036 | 45.526 | 81.086 | 108 | 13.05 | 3.41 |
| F | 1 | 1.994 | 25.574 | 45.193 | 80.899 | 102 | 12.41 | 3.23 |
| Mg | 1 | 1.964 | 33.724 | 48.893 | 82.866 | 208 | 15.46 | 4.06 |
| Mg | 1 | 1.925 | 34.564 | 49.424 | 83.167 | 220 | 16.27 | 4.29 |
| Mg | 1 | 1.958 | 33.965 | 49.042 | 82.948 | 211 | 15.69 | 4.12 |
| Mg | 1 | 1.930 | 34.066 | 49.124 | 82.999 | 214 | 15.82 | 4.16 |
| K | 1 | 2.602 | 10.540 | 39.874 | 78.109 | 34 | 1.06 | 0.27 |
| K | 1 | 2.598 | 11.548 | 40.097 | 78.222 | 41 | 1.27 | 0.32 |
| K | 1 | 2.672 | 13.744 | 40.527 | 78.440 | 55 | 1.69 | 0.43 |
| K | 1 | 2.655 | 10.429 | 39.845 | 78.094 | 33 | 1.03 | 0.26 |
| K | 1 | 2.576 | 12.915 | 40.365 | 78.358 | 50 | 1.53 | 0.39 |
| K | 1 | 2.634 | 12.678 | 40.303 | 78.326 | 48 | 1.47 | 0.37 |
| K | 1 | 2.559 | 13.067 | 40.407 | 78.379 | 51 | 1.57 | 0.40 |
| K | 1 | 2.658 | 13.609 | 40.490 | 78.421 | 54 | 1.65 | 0.42 |
| K | 1 | 2.670 | 13.744 | 40.527 | 78.440 | 55 | 1.69 | 0.43 |
| K | 1 | 2.678 | 13.672 | 40.509 | 78.431 | 54 | 1.67 | 0.42 |
| K | 1 | 2.581 | 12.731 | 40.322 | 78.336 | 49 | 1.49 | 0.38 |
| K | 1 | 2.585 | 10.629 | 39.930 | 78.137 | 36 | 1.11 | 0.28 |
| Zn | 1 | 2.001 | 18.677 | 42.294 | 79.359 | 189 | 2.05 | 0.53 |
| Zn | 1 | 1.993 | 18.355 | 42.310 | 79.371 | 190 | 2.06 | 0.53 |
| Zn | 1 | 1.996 | 18.994 | 42.424 | 79.428 | 196 | 2.12 | 0.55 |
| Sn | 1 | 2.012 | 11.337 | 40.641 | 78.521 | 184 | 0.60 | 0.16 |
| Sn | 1 | 2.127 | 13.975 | 41.071 | 78.734 | 224 | 0.74 | 0.19 |
| Sn | 1 | 2.040 | 11.535 | 40.862 | 78.638 | 206 | 0.67 | 0.17 |
| Sn | 1 | 2.027 | 11.390 | 41.028 | 78.728 | 224 | 0.73 | 0.19 |
| Sn | 1 | 2.016 | 11.430 | 41.014 | 78.722 | 223 | 0.72 | 0.19 |

### Limits

As a test, six supercells were drawn from the harmonic phonons' own distribution of displacements, with zero-point motion. This is the rms force that the harmonic constants miss in them, as a share of the whole, at the first of 100, 300 and 600 K where it passes 40%. The test's supercell is smaller than the phonons', and has harmonic constants of its own. A large share need not shift an element's mean frequency much.

| T (K) | All atoms of S60 | F | Mg | K | Zn | Sn |
| --- | --- | --- | --- | --- | --- | --- |
| 300 | 35% | 34% | 29% | 44% | 29% | 38% |
| 600 | 49% | 48% | 43% | 60% | 38% | 47% |

The motion is harmonic, so the peaks are symmetric. These values have no error bar of their own. In S60 49% of the rms force at 600 K isn't harmonic, so its values at that temperature and above are rough. For K in S60 44% of the rms force isn't harmonic at 300 K, so that element's motion is rough from there. No separate long-range electric term is added to the phonons, so the splitting of longitudinal from transverse optical modes is missing at Γ and rough near it. The K–F shell has no clear end, as the next distance after 3.318 Å is 3.470 Å.
